# Simulated properties of Ba2AuF7, polymorph S2

The nominal charges in Ba2AuF7 are Ba +2, Au +3 and F -1. A structure search gave the polymorphs and their orderings their names. “The learned potential” is the interatomic potential of that search. Our DFT code, like VASP, is a plane-wave DFT code. These logs supplement a report on the compound, whose other calculations supply the inputs that aren't derived here.

S2, an ordered state, as relaxed in r²SCAN+rVV10 with no U, in fractional coordinates:
P2/m; a 6.596, b 5.429, c 9.208, α 90.0, β 100.6, γ 90.0
Ba 2n 0.299 0.500 0.661
Ba 2m 0.216 0.000 0.342
Au 1d 0.500 0.000 0.000
Au 1b 0.000 0.500 0.000
F 4o 0.401 0.250 0.119
F 4o 0.074 0.743 0.864
F 2k 0.000 0.251 0.500
F 2n 0.677 0.500 0.621
F 2m 0.617 0.000 0.376
Ba has 10 F at 2.59–2.90 Å; Au has 4 F at 1.93–1.94 Å.
By those neighbours, the Ba polyhedra share corners, edges and faces with one another and form sheets; no two Au share an anion. All the bonds between cations and anions together form a three-dimensional network.

A calculation below may use another cell or other axes, or relax the structure again.

## Magnetism of Ba2AuF7, polymorph S2

These runs look for the magnetic ground state. They fix a Hubbard U, try several fillings of the open shells, and go on to compare spin orders where there are any to compare.

Starting structure, polymorph S2, as r²SCAN+rVV10 relaxed it
atoms  volume (Å³ an atom)
20     16.207

Our DFT code, linear response in r²SCAN+U, polymorph S2, in a first state, with U in = Au 4.0 eV, cell repeated 2×1×1
Crystal: 40 atoms, lattice volume = 648.290 Å³
Au (atom 18 and its equivalents): n₀ = 8.8646, χ₀ = -0.1172 eV⁻¹, χ = -0.0841 eV⁻¹, U = 3.363 eV
Au (atom 19 and its equivalents): n₀ = 8.8504, χ₀ = -0.1169 eV⁻¹, χ = -0.0839 eV⁻¹, U = 3.358 eV

U by element, polymorph S2. The U used comes from the state before the last search, as the mean over that element's sites, and the last column is how far it moves when recalculated in that search's lowest state
element  U used (eV)  from             change (eV)
Au       3.36         linear response  no usable value

Occupation-matrix control in r²SCAN+U, polymorph S2, Au with 8 electrons: 12 of 12 starts converged, and the lowest 12 end within 1 meV an ion of each other
above lowest (eV an ion)  gap (eV)  moments (μB)
0.0000                    2.15      Au +0.00,-0.00

Our DFT code, U-ramping in r²SCAN+U, polymorph S2 (some columns)
ramp step   1: up U = 0.0000 eV  F+E_penalty+E_count = -61541.54126870 eV  (n_scf = 20, accepted)
ramp step   2: up U = 0.2500 eV  F+E_penalty+E_count = -61541.37901295 eV  (n_scf = 8, accepted)
ramp step   3: up U = 0.5000 eV  F+E_penalty+E_count = -61541.21740913 eV  (n_scf = 8, accepted)
ramp step   4: up U = 1.0000 eV  F+E_penalty+E_count = -61540.89609992 eV  (n_scf = 9, accepted)
ramp step   5: up U = 1.5000 eV  F+E_penalty+E_count = -61540.57722885 eV  (n_scf = 9, accepted)
ramp step   6: up U = 2.2500 eV  F+E_penalty+E_count = -61540.10325844 eV  (n_scf = 9, accepted)
ramp step   7: up U = 3.0000 eV  F+E_penalty+E_count = -61539.63418447 eV  (n_scf = 9, accepted)
ramp step   8: up U = 3.3600 eV  F+E_penalty+E_count = -61539.41067173 eV  (n_scf = 8, accepted)

The routes to the ground state at that U, polymorph S2. Each is named for its start, which the run is free to leave. The fillings tried have the nominal charge's count of electrons, or one within an electron of it. Where none of them beat the state that the search began with, an element's lowest filling is that state's
route                          E (eV)        gap (eV)  moments (μB)
lowest of all                  -61539.41067  2.152     Au +0.00,-0.00
each element's lowest filling  -61539.41067  2.153     Au +0.00,+0.00
Our code's search              -61539.41067  2.152     Au +0.00,+0.00
U-ramping                      -61539.41067  2.152     Au +0.00,-0.00

### Limits

An order is the lowest only among the collinear ones that were tried, and on the one state of the open shells that they started from. Any temperature is for classical spins with fitted couplings. For an open f shell that isn't half filled, those leave out the shell's large anisotropy, and the temperature is no prediction.

## Charges and bonding of Ba2AuF7 in polymorph S2

It is one ordered structure, in space group P2/m.

Bader's analysis divides space at the surfaces across which the electron density has no gradient, so that each nucleus has a basin. The basins were found in the density of all electrons, rebuilt from the projector-augmented waves, with the weights of Yu and Trinkle in critic2. The smooth valence density was then added up in them, since a grid can't resolve the cusps at the nuclei.

The cell has 20 atoms, and these vectors in Å, which fix the axes x, y and z and all fractional coordinates: a₁ = (0.0000, -5.4289, 0.0000); a₂ = (-6.5959, 0.0000, 0.0106); a₃ = (1.6729, 0.0000, -9.0550). The density is that of r²SCAN+rVV10 in VASP at 600 eV, on a 4×4×3 mesh of k-points, and is tabulated on a grid of 80×96×144 points.

```
       N       E                     dE             d eps       ncg     rms          rms(c)
DAV:   1    -0.308911633285E+03   -0.30891E+03   -0.43479E+00  7200   0.178E+01    0.800E+00
DAV:   2    -0.308886213649E+03    0.25420E-01   -0.32585E-01  7968   0.743E+00    0.390E+00
DAV:   3    -0.308882484022E+03    0.37296E-02   -0.85241E-02  8248   0.193E+00    0.117E+00
DAV:   4    -0.308881299702E+03    0.11843E-02   -0.15294E-02  7952   0.139E+00    0.446E-01
DAV:   5    -0.308881308292E+03   -0.85902E-05   -0.14833E-03  7992   0.335E-01    0.928E-02
DAV:   6    -0.308881270990E+03    0.37302E-04   -0.62176E-04  7904   0.188E-01    0.274E-02
DAV:   7    -0.308881265929E+03    0.50610E-05   -0.74000E-05  6272   0.810E-02    0.205E-02
DAV:   8    -0.308881257972E+03    0.79577E-05   -0.22531E-05  4360   0.465E-02    0.127E-02
DAV:   9    -0.308881258167E+03   -0.19536E-06   -0.17721E-05  4256   0.371E-02
   1 F= -.30888126E+03 E0= -.30888126E+03  d E =-.727742E-38
```

This is critic2's table, with the atoms in order of atomic number. Volumes are in bohr³, each of 0.14818 Å³. The last column has the valence electrons in each basin, and the columns cp, ncp and mult, which label the sites, aren't used. Nor are Pop and Lap, the sums of the whole density and its Laplacian, which the cusps spoil.

```
* Integrated atomic properties
# Integrable properties 1 to 4
# Id   cp   ncp   Name  Z   mult     Volume            Pop             Lap          electrons
  1    1    1      F    9   --   9.01227379E+01  9.59929648E+00 -1.55407012E+02  7.60496653E+00
  2    2    1      F    9   --   9.01227379E+01  9.59929648E+00 -1.55407014E+02  7.60496653E+00
  3    3    2      F    9   --   9.65780174E+01  9.55668232E+00  5.77920022E+01  7.61296665E+00
  4    4    2      F    9   --   9.65780174E+01  9.55668232E+00  5.77920019E+01  7.61296665E+00
  5    5    3      F    9   --   9.02199710E+01  1.01593515E+01 -2.14375544E+00  7.83618417E+00
  6    6    4      F    9   --   1.01469929E+02  9.88381815E+00 -1.05186547E+01  7.83963864E+00
  7    7    1      F    9   --   9.01227379E+01  9.59929648E+00 -1.55407014E+02  7.60496653E+00
  8    8    5      F    9   --   1.01855502E+02  9.90808286E+00  6.77624215E+02  7.84328460E+00
  9    9    2      F    9   --   9.65780174E+01  9.55668232E+00  5.77920228E+01  7.61296665E+00
  10   10   2      F    9   --   9.65780174E+01  9.55668232E+00  5.77920224E+01  7.61296665E+00
  11   11   3      F    9   --   9.02199710E+01  1.01593515E+01 -2.14375551E+00  7.83618417E+00
  12   12   4      F    9   --   1.01469929E+02  9.88381815E+00 -1.05186547E+01  7.83963864E+00
  13   13   1      F    9   --   9.01227379E+01  9.59929648E+00 -1.55407012E+02  7.60496653E+00
  14   14   5      F    9   --   1.01855502E+02  9.90808286E+00  6.77624206E+02  7.84328460E+00
  15   15   6      Ba   56  --   1.55617991E+02  5.29717484E+01 -1.66793884E+02  8.28230271E+00
  16   16   6      Ba   56  --   1.55617991E+02  5.29717484E+01 -1.66793916E+02  8.28230271E+00
  17   17   7      Ba   56  --   1.53046871E+02  5.40780452E+01  1.10980477E+02  8.28286762E+00
  18   18   7      Ba   56  --   1.53046871E+02  5.40780452E+01  1.10980477E+02  8.28286762E+00
  19   19   8      Au   79  --   1.21383474E+02  4.13555739E+03 -8.81906952E+02  1.74992920E+01
  20   20   9      Au   79  --   1.14830367E+02  4.13550739E+03  5.40701997E+01  1.74604131E+01
------------------------------------------------------------------------------------------------
  Sum                            2.18743739E+03  8.62169079E+03 -8.99213006E-08  1.75999993E+02
```

critic2 took 2.5 s, reading the grids included, with 16 threads (AMD EPYC).

The basins hold 176.000 of the cell's 176 valence electrons, and fill 324.15 of its 324.14 Å³. An atom's charge is the valence count that the calculation gives it, less the electrons N in its basin. Its radius is that of a sphere of the basin's volume.

| Site | Atoms | Fractional position | Valence | N | Charge (e) | Volume (Å³) | Radius (Å) |
| --- | --- | --- | --- | --- | --- | --- | --- |
| Ba1 | 2 | 0.500 0.701 0.339 | 10 | 8.282 | +1.718 | 23.06 | 1.77 |
| Ba2 | 2 | 0.000 0.784 0.658 | 10 | 8.283 | +1.717 | 22.68 | 1.76 |
| Au1 | 1 | 0.000 0.500 0.000 | 19 | 17.499 | +1.501 | 17.99 | 1.63 |
| Au2 | 1 | 0.500 0.000 0.000 | 19 | 17.460 | +1.540 | 17.02 | 1.60 |
| F1 | 4 | 0.750 0.599 0.881 | 7 | 7.605 | -0.605 | 13.35 | 1.47 |
| F2 | 4 | 0.257 0.926 0.136 | 7 | 7.613 | -0.613 | 14.31 | 1.51 |
| F3 | 2 | 0.749 0.000 0.500 | 7 | 7.836 | -0.836 | 13.37 | 1.47 |
| F4 | 2 | 0.500 0.323 0.379 | 7 | 7.840 | -0.840 | 15.04 | 1.53 |
| F5 | 2 | 0.000 0.383 0.624 | 7 | 7.843 | -0.843 | 15.09 | 1.53 |

For an error bar the charges were found again in r²SCAN with lighter settings: 500 eV, a 2×2×2 mesh, a grid of 64×80×120 points and no rVV10.

```
* Integrated atomic properties
# Integrable properties 1 to 4
# Id   cp   ncp   Name  Z   mult     Volume            Pop             Lap          electrons
  1    1    1      F    9   --   9.00549334E+01  9.80485442E+00  2.09468440E+01  7.60404409E+00
  2    2    1      F    9   --   9.00549334E+01  9.80485442E+00  2.09468614E+01  7.60404409E+00
  3    3    2      F    9   --   9.66166411E+01  9.55461151E+00 -5.31742608E+01  7.61248700E+00
  4    4    2      F    9   --   9.66166411E+01  9.55461151E+00 -5.31742614E+01  7.61248700E+00
  5    5    3      F    9   --   9.02554905E+01  1.05492225E+01  1.44448137E+01  7.83633133E+00
  6    6    4      F    9   --   1.01331436E+02  9.88419656E+00 -5.68330020E+01  7.83999423E+00
  7    7    1      F    9   --   9.00549334E+01  9.80485442E+00  2.09468617E+01  7.60404409E+00
  8    8    5      F    9   --   1.01585074E+02  9.87542011E+00 -7.97589131E+02  7.84288676E+00
  9    9    2      F    9   --   9.66166411E+01  9.55461151E+00 -5.31742784E+01  7.61248700E+00
  10   10   2      F    9   --   9.66166411E+01  9.55461151E+00 -5.31742790E+01  7.61248700E+00
  11   11   3      F    9   --   9.02554905E+01  1.05492225E+01  1.44448138E+01  7.83633133E+00
  12   12   4      F    9   --   1.01331436E+02  9.88419656E+00 -5.68330018E+01  7.83999423E+00
  13   13   1      F    9   --   9.00549334E+01  9.80485442E+00  2.09468443E+01  7.60404409E+00
  14   14   5      F    9   --   1.01585074E+02  9.87542011E+00 -7.97589151E+02  7.84288676E+00
  15   15   6      Ba   56  --   1.55698436E+02  5.47929778E+01  2.81530513E+02  8.28230353E+00
  16   16   6      Ba   56  --   1.55698436E+02  5.47929778E+01  2.81530569E+02  8.28230353E+00
  17   17   7      Ba   56  --   1.53311064E+02  5.64252127E+01  1.58572520E+02  8.28418341E+00
  18   18   7      Ba   56  --   1.53311064E+02  5.64252127E+01  1.58572520E+02  8.28418341E+00
  19   19   8      Au   79  --   1.21327460E+02  7.38780463E+03  9.60963878E+02  1.75005064E+01
  20   20   9      Au   79  --   1.15060630E+02  7.38774631E+03 -3.23056723E+01  1.74619837E+01
------------------------------------------------------------------------------------------------
  Sum                            2.18743739E+03  1.51360429E+04 -9.83709185E-08  1.76000013E+02
```

critic2 took 1.4 s, reading the grids included, with 16 threads (AMD EPYC).

Then they were found with those settings in the hybrid HSE06.

```
       N       E                     dE             d eps       ncg     rms          rms(c)
DAV:   1    -0.120197618117E+03   -0.12020E+03   -0.41213E+00  2340   0.146E+01    0.961E+00
DAV:   2    -0.120244985037E+03   -0.47367E-01   -0.25722E-01  2782   0.437E+00    0.855E+00
DAV:   3    -0.120244059434E+03    0.92560E-03   -0.22651E-02  2642   0.149E+00    0.685E+00
DAV:   4    -0.120242849067E+03    0.12104E-02   -0.14857E-03  1198   0.668E-01    0.544E+00
DAV:   5    -0.120242422703E+03    0.42636E-03   -0.25901E-03  1418   0.414E-01    0.415E+00
DAV:   6    -0.120242248984E+03    0.17372E-03   -0.11293E-03  1026   0.353E-01    0.302E+00
DAV:   7    -0.120242140160E+03    0.10882E-03   -0.57202E-04   916   0.298E-01    0.221E+00
DAV:   8    -0.120242102207E+03    0.37953E-04   -0.47185E-04   916   0.288E-01    0.168E+00
DAV:   9    -0.120242103144E+03   -0.93692E-06   -0.46008E-04   892   0.257E-01    0.119E+00
DAV:  10    -0.120242121032E+03   -0.17888E-04   -0.39361E-04   888   0.263E-01    0.936E-01
DAV:  11    -0.120242150063E+03   -0.29031E-04   -0.38878E-04   888   0.222E-01    0.676E-01
DAV:  12    -0.120242177365E+03   -0.27302E-04   -0.28217E-04   868   0.218E-01    0.531E-01
DAV:  13    -0.120242201475E+03   -0.24110E-04   -0.23262E-04   864   0.180E-01    0.386E-01
DAV:  14    -0.120242222004E+03   -0.20529E-04   -0.17741E-04   858   0.171E-01
   1 F= -.12024222E+03 E0= -.12024222E+03  d E =-.450292E-71
```

```
* Integrated atomic properties
# Integrable properties 1 to 4
# Id   cp   ncp   Name  Z   mult     Volume            Pop             Lap          electrons
  1    1    1      F    9   --   9.04598482E+01  9.81849571E+00 -3.32549322E+01  7.61815975E+00
  2    2    1      F    9   --   9.04598370E+01  9.81849592E+00 -3.32496092E+01  7.61815964E+00
  3    3    2      F    9   --   9.71393749E+01  9.56867813E+00 -3.04688885E+01  7.62695480E+00
  4    4    2      F    9   --   9.71393749E+01  9.56867814E+00 -3.04697293E+01  7.62695481E+00
  5    5    3      F    9   --   9.04824601E+01  1.05599780E+01  1.73402457E+01  7.84639886E+00
  6    6    4      F    9   --   1.01752712E+02  9.89752083E+00 -7.69203994E+01  7.85254124E+00
  7    7    1      F    9   --   9.04598437E+01  9.81849573E+00 -3.32552969E+01  7.61815971E+00
  8    8    5      F    9   --   1.02010240E+02  9.88753827E+00 -6.13782795E+02  7.85427881E+00
  9    9    2      F    9   --   9.71393747E+01  9.56867809E+00 -3.04684488E+01  7.62695484E+00
  10   10   2      F    9   --   9.71393720E+01  9.56867813E+00 -3.04685810E+01  7.62695471E+00
  11   11   3      F    9   --   9.04824611E+01  1.05599775E+01  1.73414328E+01  7.84639857E+00
  12   12   4      F    9   --   1.01752717E+02  9.89752082E+00 -7.69196222E+01  7.85254125E+00
  13   13   1      F    9   --   9.04598450E+01  9.81849571E+00 -3.32483387E+01  7.61815974E+00
  14   14   5      F    9   --   1.02010245E+02  9.88753842E+00 -6.13774054E+02  7.85427874E+00
  15   15   6      Ba   56  --   1.54954235E+02  5.47733259E+01  2.54859713E+02  8.26249447E+00
  16   16   6      Ba   56  --   1.54954231E+02  5.47733255E+01  2.54858776E+02  8.26249450E+00
  17   17   7      Ba   56  --   1.52525000E+02  5.64056117E+01  1.70987612E+02  8.26428058E+00
  18   18   7      Ba   56  --   1.52525000E+02  5.64056119E+01  1.70988003E+02  8.26428057E+00
  19   19   8      Au   79  --   1.19840312E+02  7.38771623E+03  7.17616189E+02  1.74482655E+01
  20   20   9      Au   79  --   1.13750908E+02  7.38766031E+03  3.22887246E+01  1.74113018E+01
------------------------------------------------------------------------------------------------
  Sum                            2.18743739E+03  1.51359732E+04 -8.01714677E-08  1.76000013E+02
```

The error bar is the root of the sum of the squares of the two changes in each element's mean. It covers the settings and the choice between these two functionals, and not the choice of how to divide space.

| Element | First run (e) | Lighter settings (e) | HSE06 (e) | ± |
| --- | --- | --- | --- | --- |
| Ba | +1.717 | +1.717 | +1.737 | 0.020 |
| Au | +1.520 | +1.519 | +1.570 | 0.051 |
| F | -0.708 | -0.707 | -0.721 | 0.013 |

Hirshfeld's rule divides space otherwise. It shares the density at each point among the atoms in proportion to their free, neutral densities, and usually gives smaller charges. Here it was applied to the smooth valence density of the first run.

```
* Integrated atomic properties
# Integrable properties 1 to 4
# Id   cp   ncp   Name  Z   mult     Volume            Pop             Lap          electrons
  1    1    1      F    9   --   6.39055649E+01  9.16655895E+00 -1.89007648E+00  7.17056785E+00
  2    2    1      F    9   --   6.39055649E+01  9.16655895E+00 -1.89007648E+00  7.17056785E+00
  3    3    2      F    9   --   6.55291841E+01  9.11325299E+00 -1.93388679E+00  7.16790485E+00
  4    4    2      F    9   --   6.55291841E+01  9.11325299E+00 -1.93388679E+00  7.16790485E+00
  5    5    3      F    9   --   5.87320892E+01  9.59848992E+00 -2.48360943E+00  7.27456900E+00
  6    6    4      F    9   --   6.28855994E+01  9.31961209E+00 -2.39076564E+00  7.27504510E+00
  7    7    1      F    9   --   6.39055649E+01  9.16655895E+00 -1.89007648E+00  7.17056785E+00
  8    8    5      F    9   --   6.27297779E+01  9.34269690E+00 -2.39953832E+00  7.27752740E+00
  9    9    2      F    9   --   6.55291841E+01  9.11325299E+00 -1.93388679E+00  7.16790485E+00
  10   10   2      F    9   --   6.55291841E+01  9.11325299E+00 -1.93388679E+00  7.16790485E+00
  11   11   3      F    9   --   5.87320892E+01  9.59848992E+00 -2.48360943E+00  7.27456900E+00
  12   12   4      F    9   --   6.28855994E+01  9.31961209E+00 -2.39076564E+00  7.27504510E+00
  13   13   1      F    9   --   6.39055649E+01  9.16655895E+00 -1.89007648E+00  7.17056785E+00
  14   14   5      F    9   --   6.27297779E+01  9.34269690E+00 -2.39953832E+00  7.27752740E+00
  15   15   6      Ba   56  --   2.51057005E+02  5.42919514E+01  5.88585530E+00  9.60159355E+00
  16   16   6      Ba   56  --   2.51057005E+02  5.42919514E+01  5.88585530E+00  9.60159355E+00
  17   17   7      Ba   56  --   2.48183491E+02  5.54078800E+01  5.94328791E+00  9.61189055E+00
  18   18   7      Ba   56  --   2.48183491E+02  5.54078800E+01  5.94328791E+00  9.61189055E+00
  19   19   8      Au   79  --   1.52533813E+02  4.13633854E+03  3.02409058E+00  1.82904405E+01
  20   20   9      Au   79  --   1.49988655E+02  4.13631175E+03  3.16130322E+00  1.82744108E+01
------------------------------------------------------------------------------------------------
  Sum                            2.18743739E+03  8.62169079E+03  3.11509173E-07  1.75999993E+02
```

critic2 took 9.5 s, reading the grids included, with 16 threads (AMD EPYC).

| Element | Valence | Mean N | Hirshfeld charge (e) | Bader charge (e) |
| --- | --- | --- | --- | --- |
| Ba | 10 | 9.607 | +0.393 | +1.717 |
| Au | 19 | 18.282 | +0.718 | +1.520 |
| F | 7 | 7.215 | -0.215 | -0.708 |

The nominal charges are oxidation states that were assumed with the composition, and not calculated, so they need not be this structure's. Against them the mean Bader charges are Ba +1.72 for +2 (86%), Au +1.52 for +3 (51%) and F -0.71 for -1 (71%).

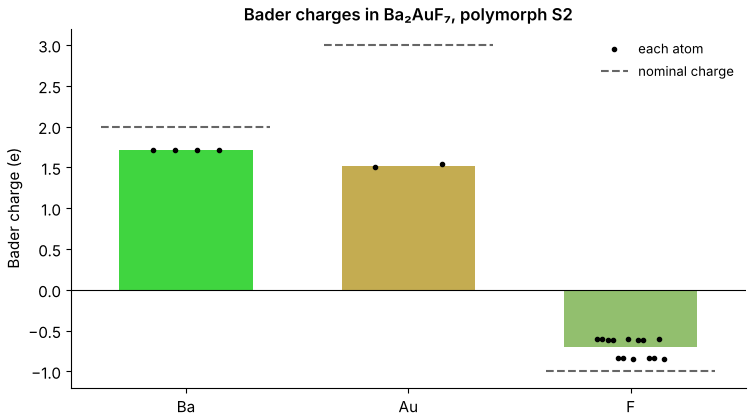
The Bader charge of each atom (dots) and each element's mean (bars), with the assumed nominal charges (dashed).

Neighbours are pairs with no third atom in the sphere that they span, and within 1.2 times either atom's nearest distance, with each distance scaled by the two covalent radii. A contact with under a fifth of the density of the densest one between the same elements is left out, as is one whose line dips twice. Along each pair's straight line the density of all electrons was interpolated, and its least value found. That lies close to the bond critical point of an unbent bond. It is low where closed shells touch, and higher where electrons are shared. Its place divides the distance into two radii.

| Pair | Distance (Å) | In the cell | Least density (e/Å³) | First radius (Å) | Second radius (Å) |
| --- | --- | --- | --- | --- | --- |
| Au1–F1 | 1.933 | 4 | 0.933 | 1.02 | 0.91 |
| Au2–F2 | 1.940 | 4 | 0.911 | 1.03 | 0.91 |
| Ba1–F4 | 2.588 | 2 | 0.240 | 1.42 | 1.16 |
| Ba2–F3 | 2.604 | 4 | 0.229 | 1.43 | 1.17 |
| Ba2–F5 | 2.608 | 2 | 0.229 | 1.43 | 1.17 |
| Ba1–F3 | 2.615 | 4 | 0.223 | 1.44 | 1.18 |
| Ba2–F5 | 2.628 | 2 | 0.219 | 1.45 | 1.18 |
| Ba1–F4 | 2.634 | 2 | 0.216 | 1.45 | 1.19 |
| Ba1–F5 | 2.805 | 4 | 0.147 | 1.54 | 1.26 |
| Ba2–F2 | 2.808 | 4 | 0.137 | 1.57 | 1.24 |
| Ba2–F4 | 2.811 | 4 | 0.145 | 1.55 | 1.26 |
| Ba1–F1 | 2.897 | 4 | 0.112 | 1.59 | 1.30 |
| Ba2–F1 | 2.903 | 4 | 0.113 | 1.60 | 1.31 |
| Ba1–F2 | 2.905 | 4 | 0.113 | 1.60 | 1.31 |

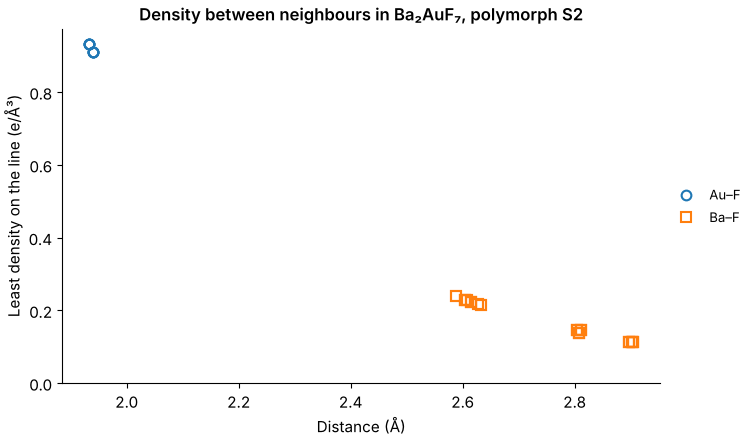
The least electron density on the straight line between each pair of neighbours, against their distance.

This is the density in e/Å³ along the densest contact of each pair of elements, against the share of the way from the first atom to the second.

| Share | Au–F, 1.93 Å | Ba–F, 2.59 Å |
| --- | --- | --- |
| 0.15 | 95.6 | 29.9 |
| 0.20 | 27.3 | 8.85 |
| 0.25 | 12.8 | 3.28 |
| 0.30 | 6.83 | 1.83 |
| 0.35 | 3.63 | 1.16 |
| 0.40 | 2.02 | 0.713 |
| 0.45 | 1.27 | 0.435 |
| 0.50 | 0.976 | 0.287 |
| 0.55 | 0.949 | 0.24 |
| 0.60 | 1.14 | 0.286 |
| 0.65 | 1.58 | 0.445 |
| 0.70 | 2.36 | 0.811 |
| 0.75 | 3.7 | 1.6 |
| 0.80 | 5.83 | 3.23 |
| 0.85 | 8.76 | 6.39 |

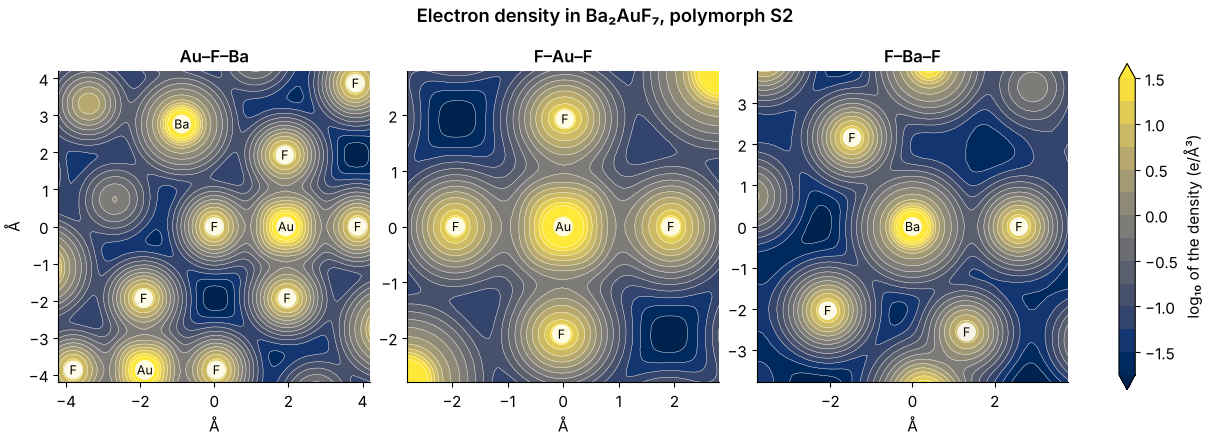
The density of all electrons in planes through Au–F–Ba, F–Au–F and F–Ba–F, with contours a quarter of a decade apart. Atoms within 0.35 Å of a plane are labelled.

The electron localisation function, ELF, is near 1 where electrons pair, 0.5 in a uniform gas, and near 0 between closed shells. It was found from the smooth valence orbitals on a grid of 36×40×56 points, so it is only qualitative near a nucleus, and means nothing inside the cores. These are its values along the same lines.

| Share | Au–F | Ba–F |
| --- | --- | --- |
| 0.25 | 0.55 | 0.87 |
| 0.30 | 0.47 | 0.89 |
| 0.35 | 0.36 | 0.89 |
| 0.40 | 0.25 | 0.79 |
| 0.45 | 0.18 | 0.49 |
| 0.50 | 0.18 | 0.20 |
| 0.55 | 0.29 | 0.08 |
| 0.60 | 0.52 | 0.17 |
| 0.65 | 0.72 | 0.45 |
| 0.70 | 0.78 | 0.71 |
| 0.75 | 0.76 | 0.82 |

| Pair | Mean ELF where the density is least |
| --- | --- |
| Au–F | 0.23 |
| Ba–F | 0.06 |

Its maxima above 0.6 that lie over 0.45 Å from every nucleus mark bonding pairs, lone pairs, or the closed outer shell of an anion or a cation. One this close to a heavy atom can lie inside its core. In a void with almost no density the function is unreliable. Those over 0.5 Å beyond the nearest atom's covalent radius aren't listed. This is the highest beside each site.

| Nearest site | ELF | Fractional position | Distance (Å) | Next nearest | Its distance (Å) |
| --- | --- | --- | --- | --- | --- |
| Ba1 | 0.91 | 0.500 0.175 0.679 | 0.86 | F3 | 2.27 |
| Ba2 | 0.91 | 0.889 0.275 0.393 | 0.82 | F4 | 2.14 |
| F2 | 0.87 | 0.833 0.075 0.893 | 0.55 | Au2 | 2.16 |
| F1 | 0.87 | 0.667 0.400 0.089 | 0.53 | Au1 | 2.14 |
| F4 | 0.84 | 0.500 0.250 0.339 | 0.55 | Ba2 | 2.72 |
| F5 | 0.84 | 0.000 0.675 0.339 | 0.56 | Ba1 | 2.72 |
| F3 | 0.84 | 0.667 0.950 0.482 | 0.56 | Ba1 | 2.11 |
| Au2 | 0.69 | 0.500 0.025 0.946 | 0.55 | F2 | 1.58 |
| Au1 | 0.69 | 0.000 0.475 0.054 | 0.55 | F1 | 1.60 |

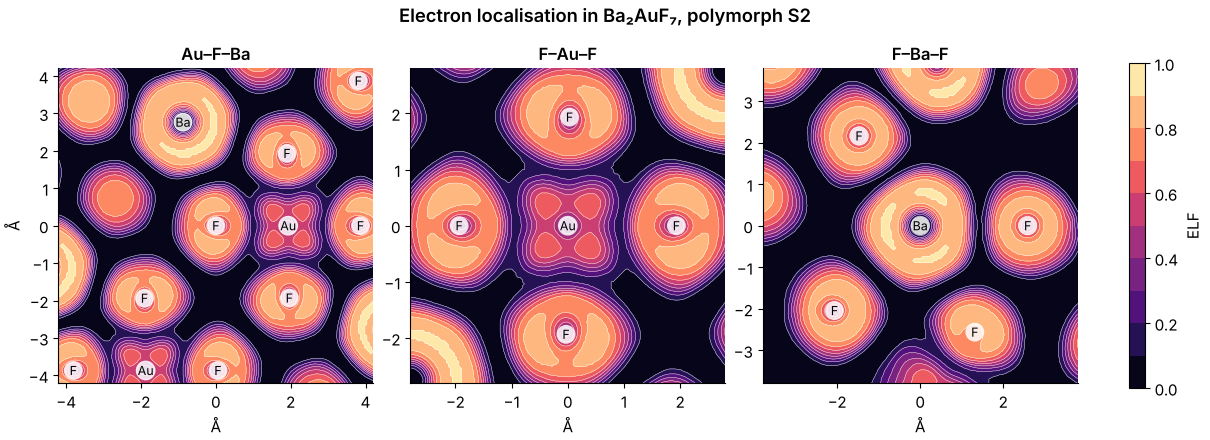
The electron localisation function of the valence electrons in planes through Au–F–Ba, F–Au–F and F–Ba–F. Atoms within 0.35 Å of a plane are labelled, and values inside their cores mean nothing. Any specks or ragged edges where the density is low are numerical noise.

VASP averages an electron's electrostatic energy in the smooth density over a small sphere round each nucleus. Between atoms of one element, a lower energy tends to bind the core electrons more tightly. It isn't a core level, which also feels exchange and correlation, and the true shape of the atom's own shells inside its sphere. So calculated core levels can split by more or less. These are VASP's values in eV, with the atoms in order of atomic number.

```
 average (electrostatic) potential at core
       1-119.9107       2-119.9107       3-120.1787       4-120.1787       5-117.5100
       6-117.5372       7-119.9107       8-117.5839       9-120.1787      10-120.1787
      11-117.5100      12-117.5372      13-119.9107      14-117.5839      15 -87.5578
      16 -87.5578      17 -87.4554      18 -87.4554      19 -98.7967      20 -98.9496
```

| Site | Energy at the core (eV) | Below the element's mean (eV) | Madelung potential of the Bader charges (V) | Of the nominal charges (V) |
| --- | --- | --- | --- | --- |
| Ba1 | -87.558 | +0.05 | -14.93 | -18.45 |
| Ba2 | -87.455 | -0.05 | -15.05 | -18.67 |
| Au1 | -98.797 | -0.08 | -15.01 | -26.97 |
| Au2 | -98.950 | +0.08 | -15.41 | -27.27 |
| F1 | -119.911 | +0.94 | +6.53 | +12.43 |
| F2 | -120.179 | +1.21 | +6.92 | +12.49 |
| F3 | -117.510 | -1.46 | +7.34 | +7.46 |
| F4 | -117.537 | -1.44 | +7.37 | +7.64 |
| F5 | -117.584 | -1.39 | +7.65 | +8.14 |

The Madelung potentials are Ewald sums over point charges at the other nuclei. A higher one binds electrons more tightly, but it leaves out the atom's own charge and the shapes of its neighbours, so it need not follow small shifts. Their energy, E = ½ Σ qV, is -5.49 eV per atom with the Bader charges and -11.43 with the nominal ones.

## Thermal expansion and heat capacity of polymorph S2

The phonons here are calculated in the learned interatomic potential that was used for the structure search.

A harmonic crystal doesn't expand. A real one does because its frequencies change with strain, so that straining it can lower the phonons' free energy at the cost of some elastic energy. Two routes are taken. The first expands to first order about the static structure, which gives every direction. The second finds the least of the free energy over several volumes, which also gives the bulk modulus against temperature, but it keeps the static shape of the cell at each volume. Neither includes the change of frequency that the phonons' own amplitudes bring.

### Polymorph S2

The structure (P2/m, 20 atoms) was taken from DFT and relaxed again in the learned potential, since phonons need a structure at rest in the forces that are used. Its volume went from 16.207 to 16.181 Å³ per atom, a change of −0.2%, and the furthest that an atom moved within the cell was 0.022 Å. The conventional cell is then a = 6.599, b = 5.414 and c = 9.208 Å, with α = 90.0°, β = 100.4° and γ = 90.0°.

The force constants come from moving each of the 20 atoms of the primitive cell by ±0.02 Å along three axes, in a supercell of 320 atoms whose shortest repeat is 18.2 Å. On a mesh of 12×10×8 wave vectors, which avoids Γ, the frequencies reach 19.26 THz and average 6.98 THz. The lowest is 0.17 THz, so none is imaginary.

The mesh's modes are spread as follows, per atom of the crystal. Each mode is divided among the elements by their shares of its kinetic energy.

| Frequency (THz) | All | F | Ba | Au |
| --- | --- | --- | --- | --- |
| 0.00 to 0.64 | 0.0064 | 0.0014 | 0.0029 | 0.0021 |
| 0.64 to 1.28 | 0.0533 | 0.0120 | 0.0197 | 0.0217 |
| 1.28 to 1.93 | 0.1918 | 0.0421 | 0.0478 | 0.1019 |
| 1.93 to 2.57 | 0.2597 | 0.0519 | 0.1257 | 0.0820 |
| 2.57 to 3.21 | 0.2107 | 0.0595 | 0.1326 | 0.0187 |
| 3.21 to 3.85 | 0.2169 | 0.1000 | 0.1128 | 0.0041 |
| 3.85 to 4.49 | 0.2086 | 0.1337 | 0.0730 | 0.0019 |
| 4.49 to 5.14 | 0.1476 | 0.1224 | 0.0242 | 0.0010 |
| 5.14 to 5.78 | 0.1249 | 0.1041 | 0.0202 | 0.0006 |
| 5.78 to 6.42 | 0.1460 | 0.1293 | 0.0162 | 0.0006 |
| 6.42 to 7.06 | 0.1965 | 0.1866 | 0.0062 | 0.0036 |
| 7.06 to 7.70 | 0.2508 | 0.2390 | 0.0052 | 0.0067 |
| 7.70 to 8.35 | 0.2491 | 0.2321 | 0.0033 | 0.0136 |
| 8.35 to 8.99 | 0.1494 | 0.1409 | 0.0019 | 0.0066 |
| 8.99 to 9.63 | 0.0647 | 0.0610 | 0.0032 | 0.0005 |
| 9.63 to 10.27 | 0.0645 | 0.0611 | 0.0032 | 0.0002 |
| 10.27 to 10.91 | 0.0553 | 0.0538 | 0.0015 | 0.0001 |
| 10.91 to 11.56 | 0.0039 | 0.0038 | 0.0001 | 0.0000 |
| 16.05 to 16.69 | 0.0304 | 0.0303 | 0.0000 | 0.0001 |
| 16.69 to 17.33 | 0.0446 | 0.0444 | 0.0000 | 0.0002 |
| 17.33 to 17.98 | 0.1410 | 0.1318 | 0.0000 | 0.0092 |
| 17.98 to 18.62 | 0.1271 | 0.1113 | 0.0001 | 0.0157 |
| 18.62 to 19.26 | 0.0569 | 0.0477 | 0.0001 | 0.0091 |

#### Heat capacity and entropy

With x = hν/kT, a mode adds k·x²eˣ/(eˣ − 1)² to the heat capacity, k[x/(eˣ − 1) − ln(1 − e⁻ˣ)] to the entropy, and hν/2 + kT ln(1 − e⁻ˣ) to the free energy. These are averaged over the mesh, and given per atom. The mean square frequency is 73.02 THz², which corresponds to a Debye temperature of (h/k)·√(5⟨ν²⟩/3) = 529 K.

| T (K) | Free energy (meV) | Energy (meV) | Entropy (k) | Cv (k) | Cv (J/(g K)) |
| --- | --- | --- | --- | --- | --- |
| 0 | 43.32 | 43.32 | 0.0000 | 0.0000 | 0.0000 |
| 30 | 43.21 | 43.61 | 0.1527 | 0.3509 | 0.0483 |
| 40 | 43.03 | 44.00 | 0.2823 | 0.5595 | 0.0769 |
| 50 | 42.72 | 44.57 | 0.4291 | 0.7620 | 0.1048 |
| 75 | 41.37 | 46.72 | 0.8270 | 1.2174 | 0.1674 |
| 100 | 39.16 | 49.75 | 1.2288 | 1.5767 | 0.2168 |
| 125 | 36.09 | 53.45 | 1.6110 | 1.8465 | 0.2539 |
| 150 | 32.24 | 57.65 | 1.9666 | 2.0504 | 0.2820 |
| 200 | 22.37 | 67.14 | 2.5982 | 2.3319 | 0.3207 |
| 250 | 9.98 | 77.60 | 3.1392 | 2.5113 | 0.3453 |
| 300 | −4.58 | 88.70 | 3.6083 | 2.6307 | 0.3618 |
| 350 | −21.04 | 100.22 | 4.0204 | 2.7131 | 0.3731 |
| 400 | −39.16 | 112.04 | 4.3867 | 2.7717 | 0.3812 |
| 450 | −58.79 | 124.08 | 4.7158 | 2.8146 | 0.3871 |
| 500 | −79.76 | 136.28 | 5.0141 | 2.8467 | 0.3915 |
| 600 | −125.28 | 161.02 | 5.5373 | 2.8906 | 0.3975 |
| 700 | −174.97 | 186.06 | 5.9851 | 2.9183 | 0.4013 |
| 800 | −228.27 | 211.29 | 6.3761 | 2.9367 | 0.4039 |
| 900 | −284.74 | 236.65 | 6.7228 | 2.9496 | 0.4056 |
| 1000 | −344.03 | 262.11 | 7.0341 | 2.9590 | 0.4069 |

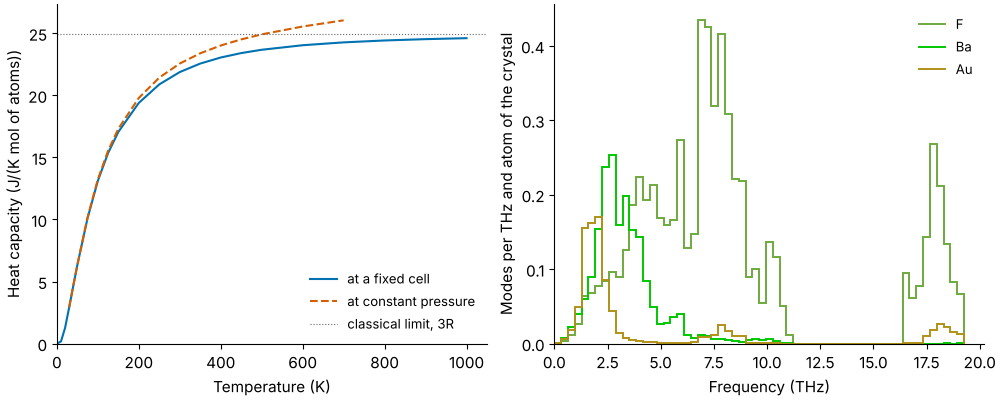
The lattice's heat capacity in S2 (left), and the density of the phonons from which it comes, divided among the elements by their shares of each mode's kinetic energy (right). The curve at constant pressure ends before the strain from warming passes 1.7% in the mean or 3% in one direction.

#### Stiffness

The cell was strained by ±0.6% in each of the six Voigt directions, with shears as engineering strains, and its atoms were relaxed each time. x, y and z are the Cartesian axes in which the conventional cell's unit vectors are a = (1.000, 0.000, 0.000), b = (0.000, 1.000, 0.000), c = (−0.180, 0.000, 0.984). Stresses are in GPa, and positive in tension.

| Strain | xx | yy | zz | yz | xz | xy | Energy (meV/atom) | Largest shift (Å) |
| --- | --- | --- | --- | --- | --- | --- | --- | --- |
| +xx | 0.435 | 0.194 | 0.207 | 0.000 | −0.036 | 0.000 | 0.132 | 0.007 |
| −xx | −0.446 | −0.205 | −0.220 | 0.000 | 0.037 | 0.000 | 0.135 | 0.007 |
| +yy | 0.195 | 0.491 | 0.178 | 0.000 | 0.001 | 0.000 | 0.151 | 0.007 |
| −yy | −0.204 | −0.528 | −0.187 | 0.000 | −0.001 | 0.000 | 0.158 | 0.007 |
| +zz | 0.207 | 0.178 | 0.391 | 0.000 | −0.055 | 0.000 | 0.119 | 0.011 |
| −zz | −0.220 | −0.187 | −0.405 | 0.000 | 0.056 | 0.000 | 0.122 | 0.011 |
| +yz | −0.001 | 0.002 | 0.000 | 0.133 | 0.000 | 0.009 | 0.041 | 0.011 |
| −yz | −0.001 | 0.002 | 0.000 | −0.133 | 0.000 | −0.009 | 0.041 | 0.011 |
| +xz | −0.039 | −0.001 | −0.060 | 0.000 | 0.174 | 0.000 | 0.053 | 0.005 |
| −xz | 0.034 | −0.003 | 0.052 | 0.000 | −0.172 | 0.000 | 0.053 | 0.005 |
| +xy | −0.002 | −0.001 | −0.001 | 0.009 | 0.000 | 0.162 | 0.049 | 0.004 |
| −xy | −0.002 | −0.001 | −0.001 | −0.009 | 0.000 | −0.162 | 0.049 | 0.004 |

Each column of the stiffness is the difference between two such stresses over 0.012. So C₁₁ = (0.435 − (−0.446))/0.012 = 73.4 GPa. Making the matrix symmetric and giving it the relaxed structure's symmetry changes no entry by more than 0.1 GPa.

| C (GPa) | xx | yy | zz | yz | xz | xy |
| --- | --- | --- | --- | --- | --- | --- |
| xx | 73.4 | 33.2 | 35.6 | 0.0 | −6.1 | 0.0 |
| yy | 33.2 | 85.0 | 30.4 | 0.0 | 0.2 | 0.0 |
| zz | 35.6 | 30.4 | 66.3 | 0.0 | −9.3 | 0.0 |
| yz | 0.0 | 0.0 | 0.0 | 22.1 | 0.0 | 1.5 |
| xz | −6.1 | 0.2 | −9.3 | 0.0 | 28.8 | 0.0 |
| xy | 0.0 | 0.0 | 0.0 | 1.5 | 0.0 | 27.0 |

Its least eigenvalue is 21.7 GPa, so it resists every strain. Its inverse is the compliance S, and one over the sum of S's upper left nine entries is the static bulk modulus under even pressure, 45.5 GPa.

#### Grüneisen parameters

The force constants were calculated again in each of the twelve strained cells. A mode with eigenvector e and angular frequency ω then has γᵢ = −⟨e|∂D/∂εᵢ|e⟩/(2ω²) = −∂ln ω/∂εᵢ, where D is the dynamical matrix, and its volume parameter is the mean of γ along x, y and z. The optical modes at Γ are these. Each tensor is given the relaxed structure's symmetry, since a supercell can have less. Modes within 0.005 THz share their mean. No separate long-range electric term is added to the phonons, so the splitting of longitudinal from transverse optical modes is missing at Γ and rough near it.

| Mode | THz | Mostly | γ xx | γ yy | γ zz | γ volume |
| --- | --- | --- | --- | --- | --- | --- |
| 4 | 1.59 | Au 72% | 3.29 | 1.61 | 2.49 | 2.46 |
| 5 | 1.79 | Au 50% | 3.10 | 1.80 | 3.71 | 2.87 |
| 6 | 1.91 | Au 42% | 1.86 | 0.80 | 3.06 | 1.90 |
| 7 | 1.98 | Au 69% | 3.50 | 1.63 | 2.38 | 2.50 |
| 8 | 2.16 | F 64% | 3.23 | 0.08 | 2.05 | 1.79 |
| 9 | 2.30 | Au 79% | 2.09 | 1.55 | 2.79 | 2.14 |
| 10 | 2.50 | F 63% | 3.27 | 1.43 | 4.40 | 3.03 |
| 11 | 2.54 | Ba 67% | 2.34 | 2.31 | 2.32 | 2.32 |
| 12 | 2.64 | Ba 91% | 1.47 | −0.19 | 0.99 | 0.76 |
| 13 | 2.71 | Ba 87% | 1.35 | 0.16 | 0.85 | 0.79 |
| 14 | 2.74 | Au 43% | 2.43 | 1.67 | 2.67 | 2.26 |
| 15 | 2.86 | F 67% | 4.38 | 0.43 | 4.27 | 3.03 |
| 16 | 3.28 | Ba 84% | 0.79 | 1.42 | 1.29 | 1.17 |
| 17 | 3.41 | F 82% | 3.14 | 5.39 | 4.01 | 4.18 |
| 18 | 3.47 | Ba 93% | 1.67 | 1.54 | 1.04 | 1.42 |
| 19 | 3.58 | Ba 97% | 1.74 | 3.76 | 1.31 | 2.27 |
| 20 | 4.02 | F 79% | 2.42 | 1.57 | 2.57 | 2.19 |
| 21 | 4.04 | F 99% | 1.70 | 7.79 | 2.07 | 3.86 |
| 22 | 4.22 | F 89% | 2.19 | 10.15 | 1.76 | 4.70 |
| 23 | 4.24 | Ba 59% | 1.29 | 0.76 | 1.67 | 1.24 |
| 24 | 4.56 | F 99% | 2.60 | 4.05 | 2.88 | 3.17 |
| 25 | 4.79 | Ba 99% | 1.61 | 1.01 | 0.84 | 1.15 |
| 26 | 4.87 | F 95% | 0.63 | 0.17 | 1.09 | 0.63 |
| 27 | 5.36 | F 69% | 1.34 | 1.80 | 3.16 | 2.10 |
| 28 | 5.37 | F 100% | 1.98 | 2.45 | 3.40 | 2.61 |
| 29 | 5.39 | F 85% | 0.34 | −0.22 | 1.42 | 0.51 |
| 30 | 5.87 | F 98% | 0.63 | 3.58 | 0.13 | 1.45 |
| 31 | 5.99 | F 95% | 3.71 | 1.12 | 1.41 | 2.08 |
| 32 | 6.24 | F 96% | 3.03 | 0.31 | 1.00 | 1.45 |
| 33 | 6.74 | F 97% | 0.91 | 0.39 | 0.97 | 0.76 |
| 34 | 6.85 | F 84% | 1.59 | 0.55 | 0.85 | 1.00 |
| 35 | 6.96 | F 98% | 0.86 | 0.39 | 2.00 | 1.08 |
| 36 | 7.16 | F 96% | −0.41 | −0.35 | 0.56 | −0.07 |
| 37 | 7.21 | F 84% | 0.96 | 0.58 | 0.93 | 0.83 |
| 38 | 7.27 | F 100% | −0.36 | −0.03 | 0.85 | 0.15 |
| 39 | 7.32 | F 93% | 1.14 | −0.08 | 1.54 | 0.86 |
| 40 | 7.47 | F 98% | 1.24 | 0.89 | 0.50 | 0.88 |
| 41 | 7.88 | F 98% | 0.64 | 1.18 | 0.69 | 0.84 |
| 42 | 7.92 | F 99% | 3.02 | 0.88 | 1.00 | 1.64 |
| 43 | 7.93 | F 93% | 2.30 | 0.73 | 0.54 | 1.19 |
| 44 | 7.97 | F 94% | 0.84 | −0.14 | 1.49 | 0.73 |
| 45 | 8.02 | F 98% | 1.72 | 0.52 | 0.54 | 0.93 |
| 46 | 8.23 | F 87% | 0.81 | 0.60 | 1.03 | 0.81 |
| 47 | 8.27 | F 89% | 0.72 | 0.97 | 0.53 | 0.74 |
| 48 | 8.37 | F 100% | 0.99 | 0.46 | 0.94 | 0.80 |
| 49 | 8.79 | F 92% | 0.42 | 1.16 | 0.28 | 0.62 |
| 50 | 9.38 | F 94% | 0.49 | 0.56 | 0.74 | 0.60 |
| 51 | 10.46 | F 99% | 1.57 | 0.56 | 0.61 | 0.92 |
| 52 | 10.64 | F 99% | 0.95 | 2.14 | 0.33 | 1.14 |
| 53 | 16.48 | F 100% | 0.02 | 0.25 | 0.28 | 0.18 |
| 54 | 17.19 | F 100% | 0.11 | 0.38 | 0.31 | 0.26 |
| 55 | 17.57 | F 83% | 0.09 | 0.26 | 0.33 | 0.23 |
| 56 | 17.82 | F 100% | 0.12 | 0.51 | 0.24 | 0.29 |
| 57 | 18.21 | F 83% | 0.11 | 0.45 | 0.30 | 0.29 |
| 58 | 18.21 | F 100% | 0.11 | 0.45 | 0.30 | 0.29 |
| 59 | 18.21 | F 82% | 0.11 | 0.45 | 0.30 | 0.29 |
| 60 | 18.90 | F 83% | 0.11 | 0.55 | 0.24 | 0.30 |

Over the whole mesh, with the branches numbered by frequency at each wave vector:

| Branch | Range (THz) | Mean γ | Its standard deviation | Heat capacity at 300 K (k) | Mostly |
| --- | --- | --- | --- | --- | --- |
| 1 | 0.17 to 1.42 | 1.77 | 0.91 | 0.997 | Au 49% |
| 2 | 0.21 to 1.57 | 1.79 | 0.57 | 0.996 | Au 47% |
| 3 | 0.45 to 1.94 | 2.07 | 0.49 | 0.995 | Au 50% |
| 4 | 1.29 to 2.00 | 1.97 | 0.46 | 0.994 | Au 53% |
| 5 | 1.47 to 2.11 | 1.96 | 0.47 | 0.993 | Au 49% |
| 6 | 1.55 to 2.24 | 1.87 | 0.38 | 0.992 | Au 43% |
| 7 | 1.75 to 2.36 | 1.89 | 0.46 | 0.991 | Au 44% |
| 8 | 1.96 to 2.48 | 1.89 | 0.36 | 0.989 | Ba 45% |
| 9 | 2.10 to 2.61 | 1.89 | 0.35 | 0.988 | Ba 57% |
| 10 | 2.34 to 2.75 | 2.05 | 0.47 | 0.987 | Ba 60% |
| 11 | 2.39 to 2.85 | 1.91 | 0.33 | 0.986 | Ba 67% |
| 12 | 2.49 to 3.06 | 1.80 | 0.39 | 0.984 | Ba 69% |
| 13 | 2.60 to 3.24 | 2.07 | 0.55 | 0.983 | Ba 64% |
| 14 | 2.74 to 3.34 | 2.01 | 0.53 | 0.981 | Ba 60% |
| 15 | 2.83 to 3.64 | 2.24 | 0.52 | 0.978 | F 54% |
| 16 | 3.17 to 3.70 | 1.97 | 0.72 | 0.976 | Ba 56% |
| 17 | 3.25 to 3.84 | 2.09 | 0.60 | 0.974 | Ba 54% |
| 18 | 3.35 to 3.91 | 2.27 | 0.58 | 0.972 | Ba 55% |
| 19 | 3.52 to 4.01 | 2.42 | 0.53 | 0.970 | Ba 50% |
| 20 | 3.71 to 4.10 | 2.18 | 0.42 | 0.967 | F 59% |
| 21 | 3.85 to 4.31 | 2.56 | 0.68 | 0.965 | F 61% |
| 22 | 4.03 to 4.43 | 2.60 | 0.69 | 0.963 | F 68% |
| 23 | 4.13 to 4.83 | 2.68 | 0.55 | 0.959 | F 77% |
| 24 | 4.24 to 5.02 | 2.68 | 0.60 | 0.956 | F 80% |
| 25 | 4.37 to 5.29 | 2.60 | 0.54 | 0.953 | F 80% |
| 26 | 4.66 to 5.48 | 2.24 | 0.64 | 0.948 | F 86% |
| 27 | 4.90 to 5.68 | 1.68 | 0.67 | 0.942 | F 84% |
| 28 | 5.12 to 5.79 | 1.37 | 0.49 | 0.937 | F 83% |
| 29 | 5.43 to 5.95 | 1.20 | 0.37 | 0.932 | F 84% |
| 30 | 5.75 to 6.32 | 1.39 | 0.39 | 0.928 | F 88% |
| 31 | 5.93 to 6.63 | 1.49 | 0.35 | 0.923 | F 92% |
| 32 | 6.13 to 6.79 | 1.10 | 0.31 | 0.915 | F 92% |
| 33 | 6.32 to 6.93 | 0.80 | 0.29 | 0.909 | F 94% |
| 34 | 6.74 to 7.05 | 0.82 | 0.20 | 0.905 | F 95% |
| 35 | 6.82 to 7.18 | 0.86 | 0.19 | 0.902 | F 96% |
| 36 | 6.93 to 7.21 | 0.79 | 0.21 | 0.900 | F 96% |
| 37 | 7.01 to 7.31 | 0.77 | 0.23 | 0.897 | F 96% |
| 38 | 7.11 to 7.46 | 0.81 | 0.19 | 0.894 | F 95% |
| 39 | 7.31 to 7.57 | 0.82 | 0.16 | 0.890 | F 95% |
| 40 | 7.41 to 7.78 | 0.85 | 0.15 | 0.886 | F 95% |
| 41 | 7.57 to 7.91 | 0.84 | 0.12 | 0.881 | F 93% |
| 42 | 7.66 to 7.97 | 0.83 | 0.16 | 0.879 | F 93% |
| 43 | 7.74 to 8.11 | 0.92 | 0.28 | 0.876 | F 93% |
| 44 | 7.90 to 8.23 | 0.77 | 0.10 | 0.871 | F 93% |
| 45 | 8.01 to 8.44 | 0.82 | 0.09 | 0.867 | F 94% |
| 46 | 8.16 to 8.64 | 0.79 | 0.14 | 0.862 | F 93% |
| 47 | 8.29 to 8.89 | 0.82 | 0.10 | 0.856 | F 95% |
| 48 | 8.43 to 8.99 | 0.74 | 0.12 | 0.850 | F 95% |
| 49 | 8.63 to 9.53 | 0.88 | 0.16 | 0.840 | F 94% |
| 50 | 9.27 to 10.43 | 0.91 | 0.19 | 0.822 | F 93% |
| 51 | 9.85 to 10.60 | 0.92 | 0.09 | 0.804 | F 96% |
| 52 | 9.98 to 11.07 | 0.99 | 0.07 | 0.795 | F 98% |
| 53 | 16.46 to 16.88 | 0.22 | 0.03 | 0.571 | F 100% |
| 54 | 17.17 to 17.52 | 0.28 | 0.02 | 0.547 | F 99% |
| 55 | 17.57 to 17.74 | 0.22 | 0.01 | 0.535 | F 91% |
| 56 | 17.63 to 17.95 | 0.25 | 0.02 | 0.529 | F 92% |
| 57 | 17.91 to 18.18 | 0.26 | 0.02 | 0.522 | F 93% |
| 58 | 18.09 to 18.39 | 0.28 | 0.01 | 0.514 | F 87% |
| 59 | 18.27 to 18.72 | 0.29 | 0.02 | 0.506 | F 85% |
| 60 | 18.69 to 19.26 | 0.31 | 0.02 | 0.489 | F 84% |

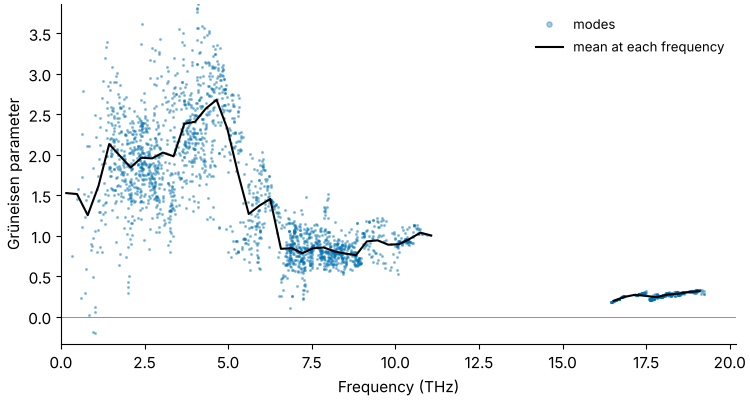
The volume Grüneisen parameters of 2,500 modes of S2 picked at random from the mesh, of which 16 lie outside the plot. A positive one softens as the crystal swells. Modes with a negative one hold 0.1% of the heat capacity at 300 K.

#### Expansion to first order

Warming at a fixed cell builds up a thermal pressure, positive in compression, whose slope with temperature is Σ c·γᵢ/V over the modes, where c is a mode's heat capacity. Letting the cell yield turns that into α = S·Σ c·γ/V. At 300 K, Cv = 2.6307 k per atom and V = 16.181 Å³ per atom, so Cv/V = 2.2447 MPa/K.

| Direction | γ, weighted by heat capacity | Thermal pressure's slope (MPa/K) | α (10⁻⁶/K) |
| --- | --- | --- | --- |
| xx | 1.445 | 3.243 | 21.44 |
| yy | 1.555 | 3.490 | 22.87 |
| zz | 1.415 | 3.177 | 27.36 |
| yz | 0.000 | 0.000 | 0.00 |
| xz | −0.036 | −0.080 | 10.45 |
| xy | 0.000 | 0.000 | 0.00 |

The first three add up to a volume coefficient of 71.7×10⁻⁶/K, and the shears are engineering strains. The tensor's principal values are 18.4, 22.9, 30.4×10⁻⁶/K. Zero-point motion alone swells the static cell by 0.87% in volume. The heat capacity at constant pressure adds T·V·α·C·α, which is 0.0828 k per atom at 300 K.

| T (K) | γ = αBV/Cv | α along a (10⁻⁶/K) | along b | along c | α volume | Volume over the static one (%) | Cp (J/(K mol of atoms)) |
| --- | --- | --- | --- | --- | --- | --- | --- |
| 30 | 1.909 | 4.36 | 3.40 | 4.62 | 12.56 | 0.886 | 2.919 |
| 40 | 1.933 | 6.19 | 6.23 | 7.50 | 20.27 | 0.903 | 4.659 |
| 50 | 1.923 | 7.81 | 8.97 | 10.09 | 27.46 | 0.927 | 6.353 |
| 75 | 1.828 | 11.40 | 14.05 | 15.12 | 41.70 | 1.014 | 10.180 |
| 100 | 1.734 | 14.32 | 17.01 | 18.42 | 51.23 | 1.131 | 13.227 |
| 125 | 1.663 | 16.49 | 18.80 | 20.55 | 57.55 | 1.268 | 15.538 |
| 150 | 1.610 | 18.04 | 19.99 | 21.99 | 61.85 | 1.417 | 17.304 |
| 200 | 1.534 | 19.90 | 21.45 | 23.74 | 67.06 | 1.741 | 19.790 |
| 250 | 1.486 | 20.88 | 22.32 | 24.72 | 69.93 | 2.084 | 21.426 |
| 300 | 1.454 | 21.44 | 22.87 | 25.32 | 71.67 | 2.438 | 22.561 |
| 350 | 1.432 | 21.78 | 23.24 | 25.72 | 72.79 | 2.800 | 23.386 |
| 400 | 1.416 | 22.00 | 23.50 | 25.99 | 73.55 | 3.166 | 24.012 |
| 450 | 1.405 | 22.15 | 23.70 | 26.19 | 74.09 | 3.535 | 24.505 |
| 500 | 1.396 | 22.26 | 23.84 | 26.34 | 74.49 | 3.906 | 24.909 |
| 600 | 1.385 | 22.40 | 24.03 | 26.53 | 75.02 | 4.654 | 25.543 |
| 700 | 1.378 | 22.48 | 24.15 | 26.65 | 75.35 | 5.406 | 26.040 |

Under 30 K the mesh is too coarse for the few modes that count. By 800 K the strain from warming has passed 1.7% in the mean or 3% in one direction, and a theory of first order gives no value.

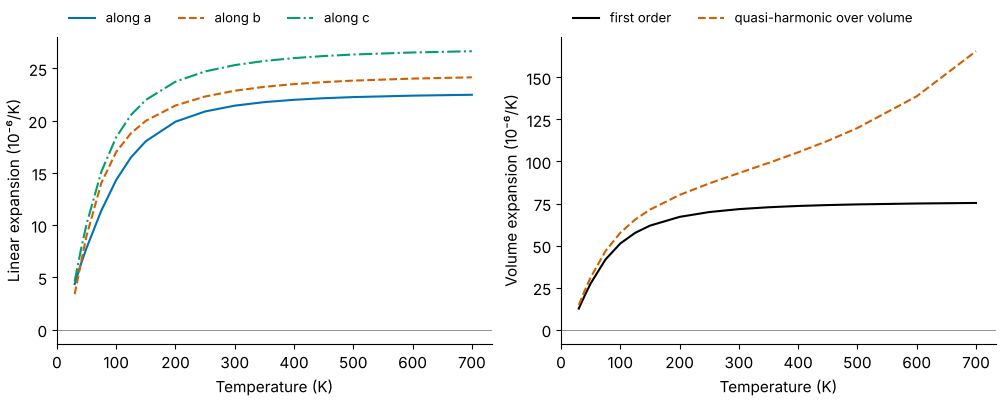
The coefficients of thermal expansion of S2, along the conventional cell's axes to first order (left) and of its volume (right). The first-order curves end before the strain from warming passes 1.7% in the mean or 3% in one direction. The quasi-harmonic curve ends where its least free energy leaves the volumes in the fit, or at 1,000 K.

#### The quasi-harmonic approximation over volume

At each of these volumes the cell's shape and the atoms were relaxed in the static potential, and the phonons were calculated again. Energies are in meV per atom, the static one being measured from the static minimum.

| Change (%) | Volume (Å³/atom) | Static energy | Static pressure (GPa) | Lowest mode (THz) | Mean (THz) | Phonons' free energy at 0 K | 300 K | 600 K | 900 K | In the fit |
| --- | --- | --- | --- | --- | --- | --- | --- | --- | --- | --- |
| −3.5 | 15.615 | 3.08 | 1.819 | 0.17 | 7.226 | 44.83 | −0.60 | −117.71 | −273.50 | yes |
| −2.0 | 15.857 | 0.97 | 0.981 | 0.17 | 7.119 | 44.16 | −2.32 | −120.96 | −278.32 | yes |
| −1.0 | 16.019 | 0.24 | 0.473 | 0.17 | 7.050 | 43.74 | −3.45 | −123.13 | −281.53 | yes |
| 0.0 | 16.181 | 0.00 | 0.000 | 0.17 | 6.984 | 43.32 | −4.58 | −125.28 | −284.73 | yes |
| 1.0 | 16.343 | 0.22 | −0.438 | 0.17 | 6.920 | 42.93 | −5.70 | −127.41 | −287.91 | yes |
| 2.0 | 16.504 | 0.88 | −0.847 | 0.17 | 6.859 | 42.55 | −6.81 | −129.54 | −291.07 | yes |
| 3.5 | 16.747 | 2.59 | −1.405 | 0.17 | 6.770 | 42.00 | −8.51 | −132.81 | −295.93 | yes |
| 5.0 | 16.990 | 5.10 | −1.899 | 0.16 | 6.682 | 41.45 | −10.30 | −136.26 | −301.08 | yes |
| 7.0 | 17.314 | 9.52 | −2.459 | 0.15 | 6.576 | 40.80 | −12.61 | −140.74 | −307.76 | yes |
| 9.5 | 17.718 | 16.51 | −3.045 | 0.06 | 6.449 | 40.01 | −15.74 | −146.84 | −316.86 | yes |

The static energy is fitted by a third-order Birch–Murnaghan curve, which gives the calculated pressures within 0.02 GPa, and the phonons' free energy by a parabola, which misses it at 300 K by at most 0.065 meV per atom. Their sum F is least at the equilibrium volume. There B = V·∂²F/∂V², α = (∂s/∂V)/B with s the entropy, and Cp = Cv + T·V·B·α².

| T (K) | Volume (Å³/atom) | B (GPa) | α volume (10⁻⁶/K) | The same to first order | Cp (J/(K mol of atoms)) |
| --- | --- | --- | --- | --- | --- |
| 0 | 16.3229 | 44.2 | 0.0 | 0.0 | 0.000 |
| 50 | 16.3329 | 43.7 | 31.0 | 27.5 | 6.500 |
| 75 | 16.3487 | 43.2 | 46.7 | 41.7 | 10.351 |
| 100 | 16.3702 | 42.6 | 57.6 | 51.2 | 13.405 |
| 125 | 16.3955 | 41.9 | 65.4 | 57.6 | 15.722 |
| 150 | 16.4233 | 41.2 | 71.4 | 61.9 | 17.497 |
| 200 | 16.4859 | 39.8 | 80.1 | 67.1 | 20.016 |
| 250 | 16.5553 | 38.4 | 87.0 | 69.9 | 21.708 |
| 300 | 16.6300 | 36.9 | 93.1 | 71.7 | 22.927 |
| 350 | 16.7099 | 35.3 | 99.1 | 72.8 | 23.865 |
| 400 | 16.7957 | 33.7 | 105.5 | 73.6 | 24.640 |
| 450 | 16.8872 | 32.1 | 112.3 | 74.1 | 25.325 |
| 500 | 16.9855 | 30.4 | 119.9 | 74.5 | 25.971 |
| 600 | 17.2059 | 26.9 | 138.8 | 75.0 | 27.307 |
| 700 | 17.4683 | 23.0 | 165.6 | 75.3 | 28.962 |

By 800 K the least free energy has left the volumes in the fit, and no value is given.

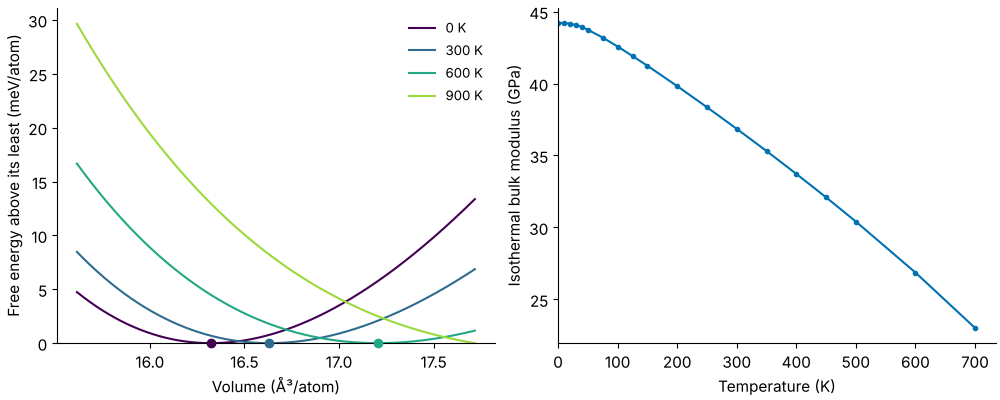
The fitted quasi-harmonic free energy of S2 against volume, each curve measured from its own lowest value, with a dot on each minimum that lies inside the range (left). The bulk modulus is the curvature at the minimum (right).

#### Error bars

The first-order calculation was repeated with a supercell of 160 atoms, a mesh of 8×8×6 and strains of ±1.0%. Its lowest mode is 0.30i THz. At 300 K the two runs give the following.

| Run | α along a (10⁻⁶/K) | along b | along c | α volume | γ = αBV/Cv | Static B (GPa) | Cp (J/(K mol of atoms)) | Entropy (J/(K mol of atoms)) |
| --- | --- | --- | --- | --- | --- | --- | --- | --- |
| Main | 21.44 | 22.87 | 25.32 | 71.67 | 1.45 | 45.53 | 22.56 | 30.00 |
| Repeated | 21.15 | 22.72 | 25.89 | 71.98 | 1.46 | 45.57 | 22.55 | 30.00 |

The fit over volume was repeated without an outer volume.

| Fit | B (GPa) | α volume (10⁻⁶/K) |
| --- | --- | --- |
| All volumes | 36.85 | 93.10 |
| Without the smallest | 36.64 | 93.16 |
| Without the largest | 37.52 | 90.67 |

The potential was tested against r²SCAN+rVV10 in a cell of 20 atoms of S2, at rest and with every atom moved at random by about 0.06 Å along each axis, one way and then the opposite way. The part of the forces that changes sign is harmonic, and the part that keeps its sign is anharmonic.

| Part | DFT's rms force (eV/Å) | The potential's over DFT's, by least squares | Rms miss |
| --- | --- | --- | --- |
| Harmonic | 1.0648 | 0.98 | 3% |
| Anharmonic | 0.1800 | 0.98 | 3% |

Scaling each set of constants to match DFT gives a further row. The expansion goes as the cubic constants over the square of the harmonic ones, γ as their plain ratio, B as the harmonic ones, and the entropy as −1.5R times their logarithm.

| Value | Source | Arithmetic | Change |
| --- | --- | --- | --- |
| Volume expansion, first order (10⁻⁶/K) | supercell, mesh and strain | 71.98 − 71.67 | 0.31 |
| Volume expansion, first order (10⁻⁶/K) | the two theories | 93.10 − 71.67 | 21.43 |
| Volume expansion, first order (10⁻⁶/K) | the potential against DFT | 71.67 × (0.98²/0.98 − 1) | −1.43 |
| Volume expansion, quasi-harmonic over volume (10⁻⁶/K) | the two theories | 71.67 − 93.10 | −21.43 |
| Volume expansion, quasi-harmonic over volume (10⁻⁶/K) | the fit's range | 90.67 − 93.10 | −2.43 |
| Volume expansion, quasi-harmonic over volume (10⁻⁶/K) | the potential against DFT | 93.10 × (0.98²/0.98 − 1) | −1.86 |
| Grüneisen parameter, αBV/Cv | supercell, mesh and strain | 1.46 − 1.45 | 0.01 |
| Grüneisen parameter, αBV/Cv | the two theories | 21.43 × 0.0203, which is BV/Cv in 10⁶ K | 0.44 |
| Grüneisen parameter, αBV/Cv | the potential against DFT | 1.45 × (0.98/0.98 − 1) | 0.00 |
| Cp (J/(K mol of atoms)) | supercell, mesh and strain | 22.55 − 22.56 | −0.01 |
| Cp (J/(K mol of atoms)) | the expansion's bar | 2 × 21.48/71.67 × 0.69, which is Cp − Cv | 0.41 |
| Vibrational entropy (J/(K mol of atoms)) | supercell, mesh and strain | 30.00 − 30.00 | 0.00 |
| Vibrational entropy (J/(K mol of atoms)) | the potential against DFT | 1.5R × ln 0.98 | −0.25 |
| Static bulk modulus (GPa) | supercell, mesh and strain | 45.57 − 45.53 | 0.04 |
| Static bulk modulus (GPa) | the potential against DFT | 45.53 × (1/0.98 − 1) | 0.93 |
| Bulk modulus, quasi-harmonic over volume (GPa) | the fit's range | 37.52 − 36.85 | 0.67 |
| Bulk modulus, quasi-harmonic over volume (GPa) | the potential against DFT | 36.85 × (1/0.98 − 1) | 0.75 |

A value's bar is the root of the sum of the squares of its changes, and at least one in the last place that is printed.

### The polymorph's values

| At 300 K | Value | Error bar | The bar covers |
| --- | --- | --- | --- |
| Volume expansion, first order (10⁻⁶/K) | 71.7 | ±21.5 | supercell, mesh and strain; the two theories; the potential against DFT |
| Volume expansion, quasi-harmonic over volume (10⁻⁶/K) | 93.1 | ±21.6 | the two theories; the fit's range; the potential against DFT |
| Grüneisen parameter, αBV/Cv | 1.45 | ±0.44 | supercell, mesh and strain; the two theories; the potential against DFT |
| Cp (J/(K mol of atoms)) | 22.56 | ±0.41 | supercell, mesh and strain; the expansion's bar |
| Vibrational entropy (J/(K mol of atoms)) | 30.00 | ±0.25 | supercell, mesh and strain; the potential against DFT |
| Static bulk modulus (GPa) | 45.5 | ±0.9 | supercell, mesh and strain; the potential against DFT |
| Bulk modulus, quasi-harmonic over volume (GPa) | 36.9 | ±1.0 | the fit's range; the potential against DFT |
| Cp (J/(g K)) | 0.373 | ±0.007 | supercell, mesh and strain; the expansion's bar |
| Debye temperature of the hot limit, from the mean square frequency (K) | 529 | not calculated | nothing |

The linear expansion of S2 at 300 K, to first order and in 10⁻⁶/K, is:

| Run | Along a | Along b | Along c | Least principal value | Middle | Greatest |
| --- | --- | --- | --- | --- | --- | --- |
| Main | 21.4 | 22.9 | 25.3 | 18.4 | 22.9 | 30.4 |
| Repeated with other settings | 21.2 | 22.7 | 25.9 | 18.0 | 22.7 | 31.3 |

As a test, six supercells were drawn from the harmonic phonons' own distribution of displacements, with zero-point motion. This is the rms force that the harmonic constants miss in them, as a share of the whole, at the first of 100, 300 and 600 K where it passes 40%. A large share need not shift an element's mean frequency much.

| T (K) | All atoms of S2 | F | Ba | Au |
| --- | --- | --- | --- | --- |
| 600 | 39% | 42% | 45% | 30% |

No bar covers anharmonicity beyond the quasi-harmonic level or the functional's error. The test against DFT enters only as overall ratios of the forces in a fixed cell, and strains nothing, so the potential's error can be far over these bars, most of all in the bulk modulus. For Ba in S2 45% of the rms force isn't harmonic at 600 K, so that element's motion is rough from there. No separate long-range electric term is added to the phonons, so the splitting of longitudinal from transverse optical modes is missing at Γ and rough near it. Values above room temperature assume that the phase survives.

## Powder patterns and thermal motion of polymorph S2

DFT here is VASP in r²SCAN+rVV10.

The phonons here are calculated in the learned interatomic potential that was used for the structure search.

A powder pattern is how a laboratory would recognise the phase. The lines' places follow from the cell by Bragg's law, λ = 2d sin θ, and their strengths from the structure factor F = Σ f·exp(−2π² g·U·g)·exp(2πi g·r), summed over the atoms. Here g is the reciprocal vector of length 1/d, r an atom's place, U its tensor of mean square displacements, and f its scattering strength. For X-rays f starts at the atomic number and falls with sin θ/λ, and for neutrons it's a fixed length, which doesn't grow with the atomic number. Both come from standard tables for neutral, natural atoms. The wavelength is set to λ = 1.5406 Å (copper Kα₁) throughout.

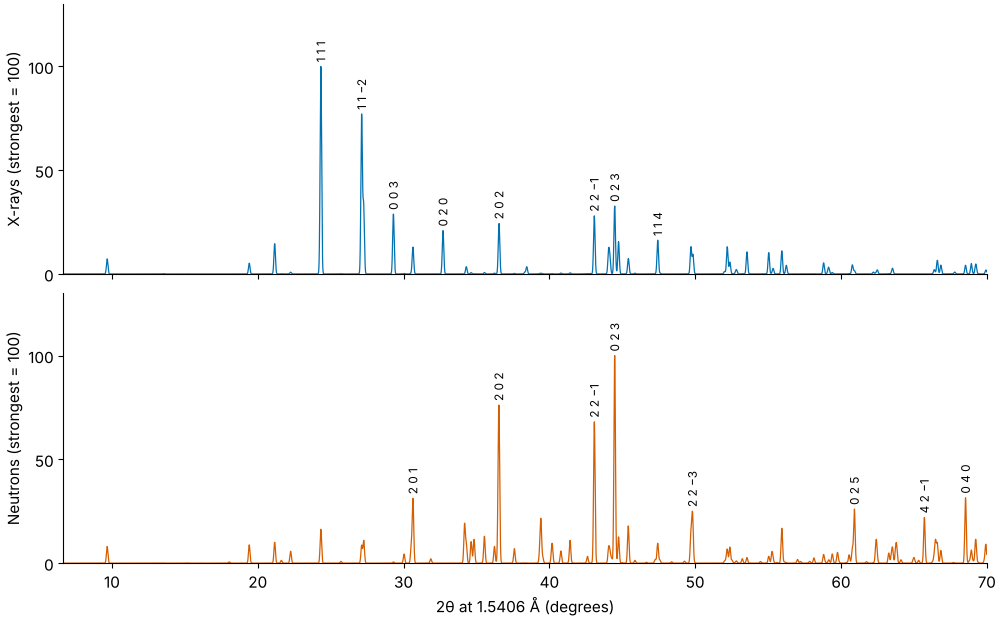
The calculated powder pattern of S2, for X-rays (top) and neutrons (bottom). Lines are given a full width of 0.12°, and some strong peaks are labelled, in the conventional cell of S2, by the reflection that adds the most at their top.

### Polymorph S2

DFT's static cell, in P2/m, has a = 6.596, b = 5.429 and c = 9.208 Å, with α = 90.0°, β = 100.6° and γ = 90.0°. The thermal strain comes from the learned potential's phonons in twelve strained cells. To first order it is the elastic compliance times Σ E·γ/V, where E is a mode's energy with its zero-point part, γ its Grüneisen tensor and V the volume. At 300 K that gives 0.72%, 0.79% and 0.87% along a, b and c. The cell then has a = 6.643, b = 5.472 and c = 9.288 Å, with α = 90.0°, β = 100.4° and γ = 90.0°, which is 2.5% larger in volume. The fractional coordinates are left as DFT's.

#### Thermal motion

An atom of mass m has U = Σ E·e·e*/(m·ω²), averaged over the mesh's wave vectors and summed over the branches, where E is a mode's energy with its zero-point part and e the atom's part of its eigenvector. These come from the learned potential's harmonic phonons, on a mesh of 12×10×8. A finite mesh misses a little of the longest waves' motion. At 300 K the distinct sites have the following, in Å², with B = 8π²U for the mean.

| Element and Wyckoff letter | x | y | z | Least U | Middle | Greatest | Mean U | B |
| --- | --- | --- | --- | --- | --- | --- | --- | --- |
| F o | 0.4006 | 0.2497 | 0.1192 | 0.0105 | 0.0178 | 0.0272 | 0.0185 | 1.46 |
| F o | 0.0744 | 0.7431 | 0.8645 | 0.0110 | 0.0212 | 0.0223 | 0.0182 | 1.43 |
| F k | 0.0000 | 0.2511 | 0.5000 | 0.0098 | 0.0101 | 0.0170 | 0.0123 | 0.97 |
| F n | 0.6766 | 0.5000 | 0.6208 | 0.0103 | 0.0163 | 0.0178 | 0.0148 | 1.17 |
| F m | 0.6175 | 0.0000 | 0.3764 | 0.0114 | 0.0168 | 0.0176 | 0.0153 | 1.20 |
| Ba n | 0.2986 | 0.5000 | 0.6614 | 0.0078 | 0.0093 | 0.0097 | 0.0089 | 0.70 |
| Ba m | 0.2161 | 0.0000 | 0.3415 | 0.0082 | 0.0089 | 0.0092 | 0.0087 | 0.69 |
| Au d | 0.5000 | 0.0000 | 0.0000 | 0.0084 | 0.0086 | 0.0137 | 0.0102 | 0.81 |
| Au b | 0.0000 | 0.5000 | 0.0000 | 0.0088 | 0.0097 | 0.0122 | 0.0102 | 0.81 |

| T (K) | Mean U of F | Mean U of Ba | Mean U of Au |
| --- | --- | --- | --- |
| 0 | 0.0045 | 0.0014 | 0.0012 |
| 100 | 0.0070 | 0.0032 | 0.0036 |
| 200 | 0.0115 | 0.0060 | 0.0069 |
| 300 | 0.0165 | 0.0088 | 0.0102 |
| 400 | 0.0216 | 0.0117 | 0.0136 |
| 600 | 0.0320 | 0.0175 | 0.0204 |
| 900 | 0.0477 | 0.0262 | 0.0305 |

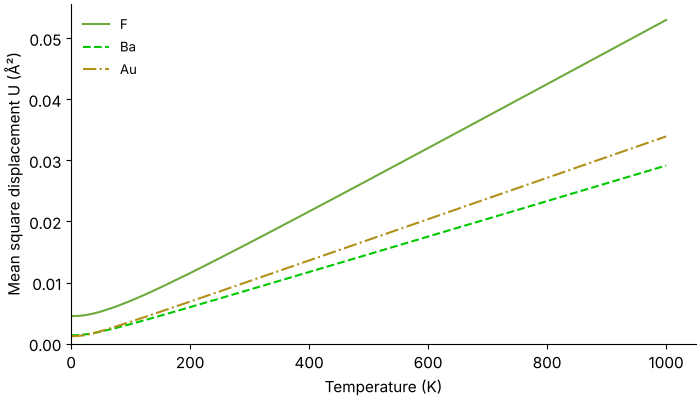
The harmonic mean square displacement along one direction in S2, averaged over directions and over each element's atoms. What remains at 0 K is zero-point motion.

#### The strongest X-ray line, worked through

For 1 1 1, d = 3.6558 Å, so 2θ = 24.33° and sin θ/λ = 0.1368 per Å. Each element's sum is over its atoms in the calculated cell of 20, and holds their phases and thermal factors.

| Element | f (electrons) | Sum, real part | Imaginary part |
| --- | --- | --- | --- |
| F | 7.77 | 2.386 | 0.000 |
| Ba | 48.70 | −3.756 | 0.000 |
| Au | 72.45 | −1.970 | 0.000 |

Adding f times each sum gives |F| = 307.1 electrons. The line's strength is |F|² times the number of equivalent reflections, 4, times the Lorentz and polarisation factor (1 + cos²2θ)/(sin²θ·cos θ) = 42.2. Neutrons have the same form without the factor 1 + cos²2θ.

#### Lines

From 2θ = 3.1° to 70°, 103 distinct reflections reach 1% of the strongest for X-rays or for neutrons. Reflections that overlap are listed apart.

| h k l | d (Å) | 2θ (°) | Equivalents | X-ray F (electrons) | X-ray strength (strongest = 100) | Neutron F (fm) | Neutron strength (strongest = 100) |
| --- | --- | --- | --- | --- | --- | --- | --- |
| 0 0 1 | 9.1363 | 9.67 | 2 | 45.5 | 7.2 | 8.3 | 8.0 |
| 0 0 2 | 4.5681 | 19.42 | 2 | 78.1 | 5.2 | 17.2 | 8.8 |
| 1 1 0 | 4.1953 | 21.16 | 4 | 101.2 | 14.5 | 14.1 | 10.1 |
| 1 0 −2 | 4.1072 | 21.62 | 2 | 11.3 | 0.1 | 7.4 | 1.3 |
| 1 1 −1 | 3.9915 | 22.25 | 4 | 25.8 | 0.9 | 11.2 | 5.8 |
| 1 1 1 | 3.6558 | 24.33 | 4 | 307.1 | 100.0 | 20.6 | 16.3 |
| 1 1 −2 | 3.2848 | 27.12 | 4 | 300.5 | 76.1 | 16.5 | 8.5 |
| 2 0 −1 | 3.2687 | 27.26 | 2 | 279.2 | 32.5 | 13.5 | 2.8 |
| 2 0 0 | 3.2674 | 27.27 | 2 | 10.1 | 0.0 | 22.8 | 8.1 |
| 0 0 3 | 3.0454 | 29.30 | 2 | 284.1 | 28.9 | 6.6 | 0.6 |
| 1 0 −3 | 2.9728 | 30.04 | 2 | 26.3 | 0.2 | 18.4 | 4.4 |
| 1 1 2 | 2.9261 | 30.53 | 4 | 19.1 | 0.2 | 17.0 | 7.2 |
| 2 0 −2 | 2.9176 | 30.62 | 2 | 82.6 | 2.2 | 17.0 | 3.6 |
| 2 0 1 | 2.9147 | 30.65 | 2 | 184.1 | 11.0 | 47.3 | 27.7 |
| 2 1 −1 | 2.8062 | 31.86 | 4 | 3.2 | 0.0 | 7.4 | 1.3 |
| 0 2 0 | 2.7359 | 32.71 | 2 | 271.9 | 20.9 | 1.9 | 0.0 |
| 0 2 1 | 2.6209 | 34.18 | 4 | 3.8 | 0.0 | 30.3 | 18.6 |
| 1 1 −3 | 2.6122 | 34.30 | 4 | 82.9 | 3.5 | 21.3 | 9.1 |
| 1 0 3 | 2.5878 | 34.63 | 2 | 50.1 | 0.6 | 32.4 | 10.4 |
| 2 1 −2 | 2.5745 | 34.82 | 4 | 9.3 | 0.0 | 16.9 | 5.6 |
| 2 1 1 | 2.5725 | 34.85 | 4 | 6.4 | 0.0 | 17.9 | 6.3 |
| 1 2 0 | 2.5237 | 35.54 | 4 | 38.0 | 0.7 | 26.2 | 13.0 |
| 1 2 −1 | 2.4772 | 36.23 | 4 | 28.7 | 0.4 | 21.0 | 8.1 |
| 2 0 −3 | 2.4595 | 36.50 | 2 | 71.4 | 1.1 | 54.4 | 26.6 |
| 2 0 2 | 2.4566 | 36.55 | 2 | 325.9 | 23.5 | 79.0 | 55.9 |
| 1 2 1 | 2.3903 | 37.60 | 4 | 25.7 | 0.3 | 20.3 | 7.0 |
| 1 1 3 | 2.3394 | 38.45 | 4 | 93.1 | 3.4 | 1.3 | 0.0 |
| 1 0 −4 | 2.2882 | 39.34 | 2 | 30.2 | 0.2 | 25.8 | 5.2 |
| 0 0 4 | 2.2841 | 39.42 | 2 | 38.9 | 0.3 | 50.1 | 19.6 |
| 1 2 −2 | 2.2770 | 39.55 | 4 | 13.9 | 0.1 | 12.8 | 2.6 |
| 2 1 −3 | 2.2433 | 40.17 | 4 | 16.0 | 0.1 | 19.3 | 5.6 |
| 2 1 2 | 2.2411 | 40.21 | 4 | 10.6 | 0.0 | 17.7 | 4.7 |
| 3 0 −1 | 2.2105 | 40.79 | 2 | 49.0 | 0.4 | 28.3 | 5.9 |
| 3 0 0 | 2.1783 | 41.42 | 2 | 57.3 | 0.6 | 39.2 | 11.0 |
| 3 0 −2 | 2.1200 | 42.61 | 2 | 29.5 | 0.1 | 22.0 | 3.3 |
| 2 2 −1 | 2.0980 | 43.08 | 4 | 296.5 | 27.0 | 61.1 | 49.8 |
| 2 2 0 | 2.0977 | 43.09 | 4 | 55.3 | 0.9 | 37.3 | 18.6 |
| 2 0 −4 | 2.0536 | 44.06 | 2 | 271.7 | 10.8 | 32.4 | 6.7 |
| 3 1 −1 | 2.0496 | 44.15 | 4 | 156.8 | 7.1 | 19.4 | 4.8 |
| 1 0 4 | 2.0446 | 44.26 | 2 | 24.5 | 0.1 | 18.9 | 2.3 |
| 0 2 3 | 2.0352 | 44.48 | 4 | 338.0 | 32.7 | 89.0 | 100.0 |
| 3 1 0 | 2.0238 | 44.74 | 4 | 234.7 | 15.6 | 31.8 | 12.7 |
| 2 2 −2 | 1.9957 | 45.41 | 4 | 132.4 | 4.8 | 37.1 | 16.8 |
| 2 2 1 | 1.9948 | 45.43 | 4 | 101.0 | 2.8 | 10.1 | 1.2 |
| 3 1 −2 | 1.9768 | 45.87 | 4 | 36.7 | 0.4 | 10.6 | 1.3 |
| 2 1 3 | 1.9207 | 47.29 | 4 | 16.3 | 0.1 | 9.7 | 1.1 |
| 1 1 4 | 1.9153 | 47.43 | 4 | 256.3 | 16.3 | 29.1 | 9.6 |
| 3 1 1 | 1.9096 | 47.58 | 4 | 40.5 | 0.4 | 11.4 | 1.5 |
| 3 1 −3 | 1.8327 | 49.71 | 4 | 240.9 | 12.9 | 36.2 | 13.7 |
| 2 2 −3 | 1.8291 | 49.81 | 4 | 39.3 | 0.3 | 45.6 | 21.7 |
| 2 2 2 | 1.8279 | 49.85 | 4 | 197.7 | 8.6 | 12.7 | 1.7 |
| 1 3 0 | 1.7568 | 52.01 | 4 | 76.4 | 1.2 | 10.0 | 1.0 |
| 0 2 4 | 1.7534 | 52.12 | 4 | 28.0 | 0.2 | 11.4 | 1.3 |
| 1 1 −5 | 1.7509 | 52.20 | 4 | 255.7 | 13.0 | 25.8 | 6.4 |
| 3 1 2 | 1.7454 | 52.38 | 4 | 170.2 | 5.7 | 28.4 | 7.7 |
| 1 3 −1 | 1.7409 | 52.52 | 4 | 21.6 | 0.1 | 10.5 | 1.1 |
| 2 0 4 | 1.7314 | 52.83 | 2 | 134.4 | 1.7 | 13.4 | 0.8 |
| 3 2 −1 | 1.7194 | 53.23 | 4 | 30.0 | 0.2 | 15.1 | 2.1 |
| 1 3 1 | 1.7099 | 53.55 | 4 | 238.1 | 10.6 | 17.2 | 2.7 |
| 1 3 −2 | 1.6670 | 55.04 | 4 | 241.3 | 10.3 | 19.3 | 3.3 |
| 4 0 −1 | 1.6608 | 55.27 | 2 | 61.1 | 0.3 | 34.4 | 5.2 |
| 3 1 −4 | 1.6586 | 55.35 | 4 | 121.1 | 2.6 | 12.7 | 1.4 |
| 2 2 −4 | 1.6424 | 55.94 | 4 | 255.0 | 11.1 | 43.8 | 16.5 |
| 4 0 −2 | 1.6344 | 56.24 | 2 | 159.5 | 2.1 | 7.3 | 0.2 |
| 4 0 0 | 1.6337 | 56.26 | 2 | 158.9 | 2.1 | 0.4 | 0.0 |
| 1 3 2 | 1.6138 | 57.02 | 4 | 13.7 | 0.0 | 14.5 | 1.8 |
| 3 2 −3 | 1.5853 | 58.14 | 4 | 23.7 | 0.1 | 17.6 | 2.5 |
| 3 1 3 | 1.5690 | 58.81 | 4 | 187.9 | 5.4 | 22.9 | 4.2 |
| 4 0 −3 | 1.5614 | 59.12 | 2 | 147.3 | 1.6 | 6.4 | 0.2 |
| 4 0 1 | 1.5603 | 59.17 | 2 | 164.8 | 2.0 | 19.7 | 1.5 |
| 1 3 −3 | 1.5547 | 59.40 | 4 | 69.0 | 0.7 | 23.8 | 4.5 |
| 2 3 −2 | 1.5466 | 59.74 | 4 | 5.6 | 0.0 | 17.8 | 2.5 |
| 2 3 1 | 1.5462 | 59.76 | 4 | 1.8 | 0.0 | 13.0 | 1.3 |
| 1 0 −6 | 1.5457 | 59.78 | 2 | 18.1 | 0.0 | 20.6 | 1.7 |
| 3 2 2 | 1.5278 | 60.56 | 4 | 36.6 | 0.2 | 22.9 | 4.0 |
| 0 0 6 | 1.5227 | 60.78 | 2 | 248.6 | 4.4 | 43.3 | 7.1 |
| 0 2 5 | 1.5195 | 60.92 | 4 | 105.3 | 1.6 | 58.6 | 25.9 |
| 1 1 −6 | 1.4875 | 62.37 | 4 | 52.2 | 0.4 | 22.1 | 3.5 |
| 2 0 −6 | 1.4864 | 62.43 | 2 | 45.8 | 0.1 | 48.9 | 8.7 |
| 2 0 5 | 1.4850 | 62.49 | 2 | 166.5 | 1.8 | 18.0 | 1.2 |
| 3 2 −4 | 1.4685 | 63.27 | 4 | 32.7 | 0.1 | 26.1 | 4.9 |
| 2 3 −3 | 1.4650 | 63.44 | 4 | 6.9 | 0.0 | 14.2 | 1.4 |
| 2 3 2 | 1.4644 | 63.47 | 4 | 7.1 | 0.0 | 18.2 | 2.4 |
| 2 2 4 | 1.4631 | 63.54 | 4 | 136.2 | 2.4 | 29.8 | 6.3 |
| 4 0 −4 | 1.4588 | 63.75 | 2 | 4.1 | 0.0 | 40.0 | 5.7 |
| 4 0 2 | 1.4574 | 63.82 | 2 | 8.5 | 0.0 | 44.4 | 6.9 |
| 3 0 4 | 1.4513 | 64.12 | 2 | 14.4 | 0.0 | 21.6 | 1.6 |
| 2 1 −6 | 1.4344 | 64.96 | 4 | 9.0 | 0.0 | 15.3 | 1.6 |
| 2 1 5 | 1.4332 | 65.02 | 4 | 1.6 | 0.0 | 15.8 | 1.7 |
| 1 0 6 | 1.4273 | 65.33 | 2 | 3.2 | 0.0 | 19.8 | 1.3 |
| 4 2 −1 | 1.4197 | 65.72 | 4 | 16.3 | 0.0 | 57.1 | 22.0 |
| 3 3 −1 | 1.4069 | 66.40 | 4 | 132.0 | 2.0 | 21.7 | 3.1 |
| 3 2 3 | 1.4052 | 66.48 | 4 | 44.9 | 0.2 | 39.2 | 10.2 |
| 4 2 −2 | 1.4031 | 66.60 | 4 | 176.7 | 3.6 | 30.8 | 6.3 |
| 4 2 0 | 1.4027 | 66.62 | 4 | 161.9 | 3.0 | 20.1 | 2.7 |
| 3 3 0 | 1.3984 | 66.85 | 4 | 192.9 | 4.3 | 30.4 | 6.1 |
| 0 4 0 | 1.3680 | 68.54 | 2 | 277.1 | 4.2 | 99.4 | 31.5 |
| 1 3 4 | 1.3611 | 68.94 | 4 | 215.4 | 5.0 | 31.3 | 6.2 |
| 4 2 −3 | 1.3561 | 69.22 | 4 | 157.9 | 2.7 | 35.9 | 8.1 |
| 4 2 1 | 1.3554 | 69.27 | 4 | 156.8 | 2.6 | 26.5 | 4.4 |
| 1 2 −6 | 1.3458 | 69.83 | 4 | 8.7 | 0.0 | 13.0 | 1.1 |
| 3 2 −5 | 1.3442 | 69.93 | 4 | 25.0 | 0.1 | 28.3 | 5.0 |
| 4 0 −5 | 1.3440 | 69.94 | 2 | 188.1 | 1.8 | 36.2 | 4.1 |

### Limits

As a test, six supercells were drawn from the harmonic phonons' own distribution of displacements, with zero-point motion. This is the rms force that the harmonic constants miss in them, as a share of the whole, at the first of 100, 300 and 600 K where it passes 40%. A large share need not shift an element's mean frequency much.

| T (K) | All atoms of S2 | F | Ba | Au |
| --- | --- | --- | --- | --- |
| 600 | 39% | 42% | 45% | 30% |

Texture, absorption, anomalous scattering and diffuse scattering are left out. For Ba in S2 45% of the rms force isn't harmonic at 600 K, so that element's motion is rough from there. No separate long-range electric term is added to the phonons, so the splitting of longitudinal from transverse optical modes is missing at Γ and rough near it.

## Local structure and the atoms' vibrations of polymorph S2

The phonons here are calculated in the learned interatomic potential that was used for the structure search.

Total scattering and X-ray absorption fine structure see distances between atoms, blurred by vibration. Neighbours tend to move together, so the blur is less than their separate motions would give. For two atoms joined by the unit vector d, the mean square relative displacement is σ² = d·U₁·d + d·U₂·d − 2⟨(d·u₁)(d·u₂)⟩, where U is an atom's own mean square displacement and the last term is summed over all the phonons with their phases.

### Polymorph S2

The phonons are the learned potential's, from a supercell of 320 atoms and a mesh of 12×10×8 wave vectors. Distances are those of its static structure, with no thermal expansion.

#### Near contacts

Each row is a set of contacts that symmetry makes equal, in the first shell of its two elements. Two elements are listed if their shortest distance is within 1.25 times the larger of their nearest-neighbour distances. A shell ends at the widest gap in their distances that begins within 1.35 times the shortest. σ² is in Å². The last column is the share of the two atoms' separate motion at 300 K that their moving together removes.

| Pair | Length (Å) | In the primitive cell | σ² at 20 K | σ² at 100 K | σ² at 200 K | σ² at 300 K | σ² at 450 K | σ² at 600 K | Correlation |
| --- | --- | --- | --- | --- | --- | --- | --- | --- | --- |
| Ba–F | 2.580 | 2 | 0.0041 | 0.0046 | 0.0063 | 0.0086 | 0.0122 | 0.0159 | 57% |
| Ba–F | 2.599 | 4 | 0.0042 | 0.0048 | 0.0067 | 0.0092 | 0.0131 | 0.0171 | 54% |
| Ba–F | 2.601 | 2 | 0.0043 | 0.0048 | 0.0068 | 0.0092 | 0.0132 | 0.0173 | 56% |
| Ba–F | 2.611 | 4 | 0.0044 | 0.0050 | 0.0071 | 0.0098 | 0.0140 | 0.0184 | 56% |
| Ba–F | 2.617 | 2 | 0.0045 | 0.0052 | 0.0074 | 0.0102 | 0.0146 | 0.0192 | 52% |
| Ba–F | 2.621 | 2 | 0.0045 | 0.0052 | 0.0075 | 0.0103 | 0.0148 | 0.0194 | 54% |
| Ba–F | 2.799 | 4 | 0.0065 | 0.0086 | 0.0141 | 0.0202 | 0.0296 | 0.0391 | 24% |
| Ba–F | 2.807 | 4 | 0.0065 | 0.0087 | 0.0143 | 0.0204 | 0.0300 | 0.0397 | 24% |
| Ba–F | 2.810 | 4 | 0.0050 | 0.0066 | 0.0105 | 0.0149 | 0.0217 | 0.0287 | 42% |
| Ba–F | 2.902 | 4 | 0.0058 | 0.0085 | 0.0140 | 0.0200 | 0.0294 | 0.0389 | 31% |
| Ba–F | 2.909 | 4 | 0.0060 | 0.0089 | 0.0148 | 0.0213 | 0.0313 | 0.0414 | 30% |
| Ba–F | 2.911 | 4 | 0.0059 | 0.0085 | 0.0140 | 0.0201 | 0.0295 | 0.0390 | 30% |
| Au–F | 1.914 | 4 | 0.0016 | 0.0016 | 0.0017 | 0.0018 | 0.0022 | 0.0027 | 91% |
| Au–F | 1.923 | 4 | 0.0017 | 0.0017 | 0.0017 | 0.0019 | 0.0023 | 0.0028 | 91% |

Where a shell is narrow, a measurement sees its thermal σ² and the static variance of its lengths added together. By kind, and split at any gap of over 0.2 Å, these are:

| Pair | Contacts in the primitive cell | Mean length (Å) | Static variance (Å²) | Thermal σ² at 20 K (Å²) | At 300 K | Range of lengths (Å) | Range of σ² at 300 K |
| --- | --- | --- | --- | --- | --- | --- | --- |
| Ba–F | 40 | 2.756 | 0.0168 | 0.0053 | 0.0155 | 2.580 to 2.911 | 0.0086 to 0.0213 |
| Au–F | 8 | 1.918 | 0.0000 | 0.0016 | 0.0019 | 1.914 to 1.923 | 0.0018 to 0.0019 |

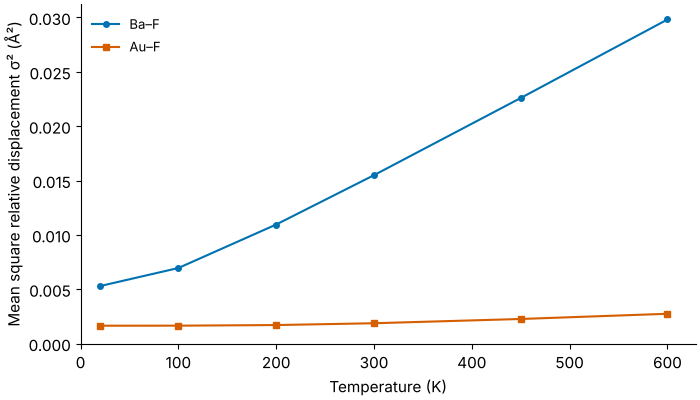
The mean σ² of each kind of near contact in S2. A stiff bond has a small value that rises slowly.

#### Pair distribution

Every pair within 13.5 Å adds a Gaussian of variance σ² at its distance. With ρᵢⱼ(r) the pairs of two elements per Å and per atom, each counted from both of its atoms, ρ the atoms per Å³ and w an element's weight, G(r) = Σ wᵢ·wⱼ·ρᵢⱼ(r)/(⟨w⟩²·r) − 4πr·ρ. Here ρ = 1/16.181. For X-rays w is taken as the atomic number, and for neutrons it is the natural element's scattering length in pymatgen's table. At 300 K, in 1/Å²:

| r (Å) | X-rays | neutrons |
| --- | --- | --- |
| 1.20 | −0.93 | −0.93 |
| 1.30 | −1.01 | −1.01 |
| 1.40 | −1.09 | −1.09 |
| 1.50 | −1.16 | −1.16 |
| 1.60 | −1.24 | −1.24 |
| 1.70 | −1.32 | −1.32 |
| 1.80 | −1.29 | −1.27 |
| 1.90 | 2.42 | 3.16 |
| 2.00 | −0.86 | −0.72 |
| 2.10 | −1.63 | −1.63 |
| 2.20 | −1.71 | −1.71 |
| 2.30 | −1.77 | −1.76 |
| 2.40 | −1.60 | −1.52 |
| 2.50 | −0.63 | −0.14 |
| 2.60 | 0.54 | 1.93 |
| 2.70 | 0.52 | 2.80 |
| 2.80 | 0.33 | 3.16 |
| 2.90 | 0.16 | 2.97 |
| 3.00 | −0.48 | 1.59 |
| 3.10 | −1.20 | 0.15 |
| 3.20 | −1.65 | −0.45 |
| 3.30 | −1.89 | −0.54 |
| 3.40 | −2.08 | −0.69 |
| 3.50 | −2.30 | −1.10 |
| 3.60 | −2.48 | −1.58 |
| 3.70 | −2.40 | −1.81 |
| 3.80 | −1.16 | −1.16 |
| 3.90 | 1.69 | −0.76 |
| 4.00 | 3.51 | −0.60 |
| 4.10 | 5.38 | −0.01 |
| 4.20 | 8.22 | 0.82 |
| 4.30 | 7.38 | 0.99 |
| 4.40 | 3.69 | 0.52 |
| 4.50 | 0.56 | 0.24 |
| 4.60 | −0.84 | 0.53 |
| 4.70 | −1.20 | 0.99 |
| 4.80 | −1.45 | 0.94 |
| 4.90 | −1.79 | 0.14 |
| 5.00 | −1.76 | −0.73 |
| 5.10 | −1.19 | −0.88 |
| 5.20 | −0.43 | −0.21 |
| 5.30 | 0.58 | 0.77 |
| 5.40 | 1.21 | 1.27 |
| 5.50 | 0.14 | 0.67 |
| 5.60 | −1.72 | −0.71 |
| 5.70 | −2.76 | −1.71 |
| 5.80 | −2.73 | −1.65 |
| 5.90 | −1.93 | −0.79 |
| 6.00 | −1.18 | 0.13 |
| 6.10 | −1.46 | 0.58 |
| 6.20 | −2.16 | 0.62 |
| 6.30 | −2.12 | 0.69 |
| 6.40 | −1.10 | 1.08 |
| 6.50 | 0.53 | 1.40 |
| 6.60 | 1.80 | 0.92 |
| 6.70 | 1.74 | −0.24 |
| 6.80 | 1.33 | −1.18 |
| 6.90 | 2.48 | −1.30 |
| 7.00 | 3.69 | −0.74 |
| 7.10 | 2.34 | −0.01 |
| 7.20 | −0.17 | 0.50 |
| 7.30 | −1.39 | 0.61 |
| 7.40 | −1.32 | 0.28 |
| 7.50 | −1.05 | −0.45 |
| 7.60 | −0.50 | −1.15 |
| 7.70 | 0.10 | −1.41 |
| 7.80 | −0.54 | −1.20 |
| 7.90 | −1.37 | −0.45 |
| 8.00 | −0.95 | 0.44 |

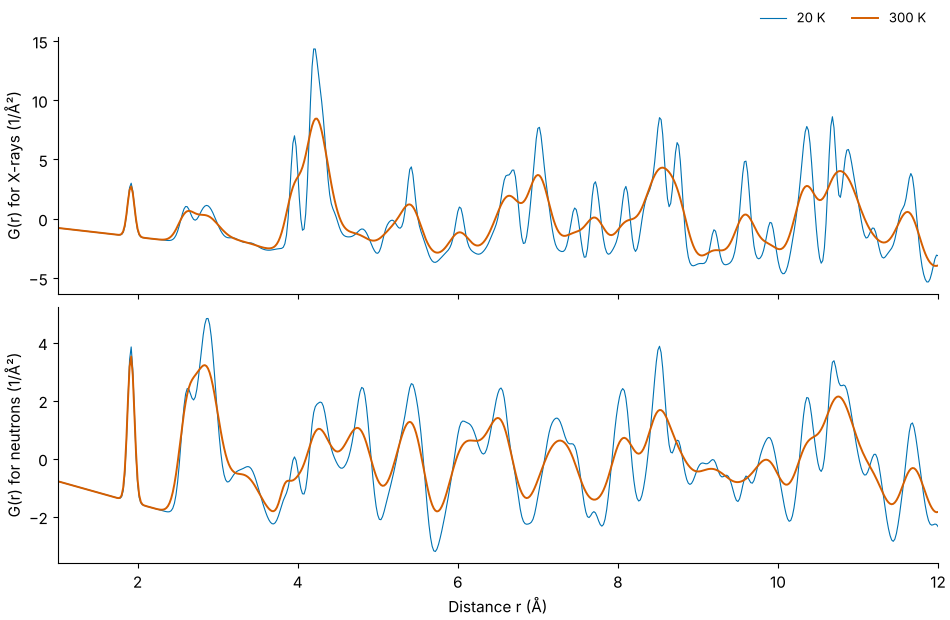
The reduced pair distribution function of S2 at 20 and 300 K, weighted for X-rays and for neutrons. The peaks' widths come from harmonic vibration alone, with no instrument's blur.

#### Kinetic energies and isotopes

An atom's kinetic energy K is half of its share of every mode's energy, and its mean force constant is its mass times its mean square angular frequency. K exceeds the classical 3kT/2 by an amount that, when hot, goes as the force constant over the mass, so among one element's sites the stiffest draws the heavy isotopes most. Modes too soft to count elsewhere are given their classical energy here. For a nominal isotope one unit heavier than the element's mean mass m, whether or not it has one, ln β = (K/kT − 3/2)/(m + 1), to first order in the mass. For the first site below at 300 K that is (48.353/25.852 − 1.5)/(19.00 + 1) = 18.52×10⁻³. Between two phases at equilibrium the difference of their 1000 ln β is the vibrational part of the fractionation, per thousand. In the heaviest elements the nucleus's size matters more.

| Element | Atoms | Nearest neighbour (Å) | K at 20 K (meV) | K at 300 K | K at 600 K | Force constant (N/m) | 1000 ln β at 300 K | At 600 K |
| --- | --- | --- | --- | --- | --- | --- | --- | --- |
| F | 4 | 1.914 | 29.878 | 48.353 | 82.711 | 160 | 18.52 | 4.99 |
| F | 4 | 1.923 | 29.233 | 47.895 | 82.444 | 151 | 17.63 | 4.73 |
| F | 2 | 2.599 | 23.790 | 43.845 | 80.151 | 79 | 9.80 | 2.51 |
| F | 2 | 2.580 | 20.233 | 42.533 | 79.471 | 58 | 7.26 | 1.85 |
| F | 2 | 2.601 | 20.155 | 42.519 | 79.463 | 58 | 7.24 | 1.84 |
| Ba | 2 | 2.580 | 10.196 | 39.837 | 78.091 | 117 | 0.30 | 0.07 |
| Ba | 2 | 2.599 | 10.487 | 39.897 | 78.121 | 123 | 0.31 | 0.08 |
| Au | 1 | 1.914 | 13.951 | 42.425 | 79.527 | 634 | 0.71 | 0.19 |
| Au | 1 | 1.923 | 13.822 | 42.309 | 79.455 | 610 | 0.69 | 0.19 |

### Limits

As a test, six supercells were drawn from the harmonic phonons' own distribution of displacements, with zero-point motion. This is the rms force that the harmonic constants miss in them, as a share of the whole, at the first of 100, 300 and 600 K where it passes 40%. A large share need not shift an element's mean frequency much.

| T (K) | All atoms of S2 | F | Ba | Au |
| --- | --- | --- | --- | --- |
| 600 | 39% | 42% | 45% | 30% |

The motion is harmonic, so the peaks are symmetric. These values have no error bar of their own. For Ba in S2 45% of the rms force isn't harmonic at 600 K, so that element's motion is rough from there. No separate long-range electric term is added to the phonons, so the splitting of longitudinal from transverse optical modes is missing at Γ and rough near it.

## Optical properties of Ba2AuF7 in polymorph S2

It is one ordered structure, in space group P2/m.

#### Set-up

The cell has 20 atoms, and these vectors in Å, which fix the axes x, y and z and all fractional coordinates: a₁ = (0.0000, -5.4289, 0.0000); a₂ = (-6.5959, 0.0000, 0.0106); a₃ = (1.6729, 0.0000, -9.0550). The ground state is that of r²SCAN+rVV10 in VASP, at 600 eV on a 4×4×3 mesh, with 176 valence electrons.

```
       N       E                     dE             d eps       ncg     rms          rms(c)
DAV:   1    -0.308911633283E+03   -0.30891E+03   -0.43479E+00  7200   0.178E+01    0.800E+00
DAV:   2    -0.308886213649E+03    0.25420E-01   -0.32585E-01  7968   0.743E+00    0.390E+00
DAV:   3    -0.308882484022E+03    0.37296E-02   -0.85241E-02  8248   0.193E+00    0.117E+00
DAV:   4    -0.308881299702E+03    0.11843E-02   -0.15294E-02  7952   0.139E+00    0.446E-01
DAV:   5    -0.308881308292E+03   -0.85906E-05   -0.14833E-03  7992   0.335E-01    0.928E-02
DAV:   6    -0.308881270990E+03    0.37302E-04   -0.62176E-04  7904   0.188E-01    0.274E-02
DAV:   7    -0.308881265929E+03    0.50611E-05   -0.74000E-05  6272   0.810E-02    0.205E-02
DAV:   8    -0.308881257971E+03    0.79578E-05   -0.22531E-05  4360   0.465E-02    0.127E-02
DAV:   9    -0.308881258166E+03   -0.19497E-06   -0.17721E-05  4256   0.371E-02
   1 F= -.30888126E+03 E0= -.30888126E+03  d E =-.727742E-38
```

Its density was then held while many empty bands were found on other meshes. ε₂ is the sum of the squared dipoles of all the vertical transitions at each energy, integrated by tetrahedra, and ε₁ follows from it by the Kramers–Kronig relation. This treats electrons and holes as independent, so it has no excitons, no local fields and no transitions that need a phonon. These are the optical run's main settings.

```
ENCUT = 600
NBANDS = 192
ISMEAR = -5
SIGMA = 0.03
METAGGA = R2SCAN
LUSE_VDW = True
BPARAM = 11.95
CPARAM = 0.0093
ICHARG = 11
LOPTICS = True
OMEGAMAX = 120
NEDOS = 12001
CSHIFT = 1e-06
```

#### Convergence

On the 4×3×3 mesh VASP's real part begins with the static tensor:

```
  frequency dependent      REAL DIELECTRIC FUNCTION (independent particle, no local field effects) density-density
     E(ev)        X           Y           Z          XY          YZ          ZX
    0.000000    2.573418    2.860501    2.794596    0.000000    0.000000   -0.274551
```

On the 5×5×3 mesh VASP's real part begins with the static tensor:

```
  frequency dependent      REAL DIELECTRIC FUNCTION (independent particle, no local field effects) density-density
     E(ev)        X           Y           Z          XY          YZ          ZX
    0.000000    2.575821    2.870967    2.801287    0.000000    0.000000   -0.275288
```

| Mesh | Distinct points | Bands | Complete to (eV) | Least direct gap (eV) | ε₁(0) along x | Along y | Along z | Mean |
| --- | --- | --- | --- | --- | --- | --- | --- | --- |
| 4×3×3 | 15 | 192 | 24.42 | 2.299 | 2.573 | 2.861 | 2.795 | 2.743 |
| 5×5×3 | 24 | 192 | 24.27 | 2.296 | 2.576 | 2.871 | 2.801 | 2.749 |

A run is complete up to its top band's lowest level, measured from the valence top. VASP rounds the number of bands up to suit its processors, so two meshes can have unlike numbers. The finer mesh is the one used from here on. As a check, the static limit was also summed directly from the dipoles at the mesh's points, as ε = 1 + (8π e²/V) Σ w r²/ΔE, where r² is the squared dipole as a mean over x, y and z, with e² = 14.400 eV Å, V = 324.14 Å³ and w each point's weight with its spins. That gives 2.745, against 2.749 from VASP. Up to 22 eV, where both runs are complete, this sum is 2.620 on the coarser mesh and 2.620 on the finer. The table shows how this sum and the oscillator strengths build up with the transitions' energy.

| Up to (eV) | ε₁(0) so far | Electrons' worth of strength |
| --- | --- | --- |
| 3 | 1.013 | 0.02 |
| 4 | 1.084 | 0.23 |
| 5 | 1.121 | 0.41 |
| 6 | 1.203 | 1.01 |
| 7 | 1.470 | 3.52 |
| 8 | 1.488 | 3.77 |
| 9 | 1.530 | 4.49 |
| 10 | 1.670 | 7.53 |
| 12 | 1.983 | 16.32 |
| 14 | 2.140 | 22.52 |
| 16 | 2.235 | 27.40 |
| 18 | 2.356 | 35.91 |
| 20 | 2.537 | 51.39 |
| 22 | 2.620 | 59.79 |
| 24 | 2.679 | 67.07 |
| 26 | 2.717 | 72.65 |
| 28 | 2.731 | 74.99 |
| 30 | 2.737 | 76.20 |
| all | 2.745 | 80.36 |

A complete set of bands would give about the cell's 176 electrons, so 96 are missing, all in transitions above 24.27 eV. One electron's strength at the energy ΔE adds (4π e² ħ²/mV)/ΔE² = 4.25 eV²/ΔE² to the static permittivity. So the permittivity here is too low, by at most 96 × 4.25/24.27² = 0.69, and by less as far as those transitions lie higher.

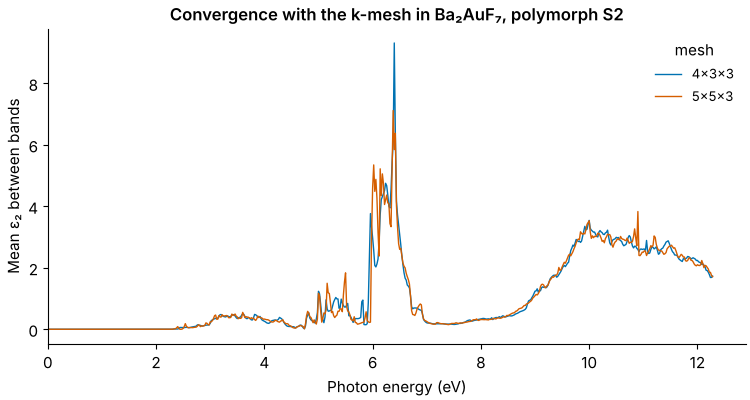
The mean ε₂ of transitions between bands on each k-mesh, as calculated, with no shift and no further smoothing.

#### The gap

The band edges were sought on the finer mesh and in a further run at the held density, at Γ and at the band edges' own points. These are VASP's levels in eV round the gap, where the edges and the least direct gap lie.

```
 k-point     2 :       0.0000    0.5000    0.3333
  band No.  band energies     occupation
     87       0.4807      2.00000
     88       0.8265      2.00000
     89       3.1200      0.00000
     90       3.5221      0.00000
 k-point     3 :      -0.5000    0.0000   -0.5000
  band No.  band energies     occupation
     87       0.4043      2.00000
     88       0.4276      2.00000
     89       2.8155      0.00000
     90       3.2023      0.00000
```

So r²SCAN+rVV10 has the valence top at (0, 0.5, 0.333) and the conduction bottom at (-0.5, 0, -0.5), and its gap is 2.8155 − 0.8265 = 1.989 eV. The least direct gap is 2.293 eV, at (0, 0.5, 0.333).

A semilocal functional tends to make gaps too narrow, so the levels were calculated again in the hybrid HSE06. A gap needs fewer k-points than a spectrum does. It was run at 500 eV on a 3×3×2 mesh, with the band edges' own points added at no weight where the mesh lacks them. r²SCAN was run first with the same settings and no rVV10, to give the starting orbitals and a gap to compare with.

```
 k-point     9 :       0.0000    0.5000    0.3333
  band No.  band energies     occupation
     87       0.4961      2.00000
     88       0.8431      2.00000
     89       3.1268      0.00000
     90       3.5294      0.00000
 k-point    10 :      -0.5000    0.0000   -0.5000
  band No.  band energies     occupation
     87       0.4204      2.00000
     88       0.4429      2.00000
     89       2.8271      0.00000
     90       3.2129      0.00000
```

Its gap is 2.8271 − 0.8431 = 1.984 eV, and its least direct gap among these few points 2.284 eV. The hybrid then took these settings and cycles.

```
ENCUT = 500
NBANDS = 96
GGA = PE
LHFCALC = True
HFSCREEN = 0.20787
PRECFOCK = Fast
```

```
       N       E                     dE             d eps       ncg     rms          rms(c)
DAV:   1    -0.120198482014E+03   -0.12020E+03   -0.41181E+00  2832   0.147E+01    0.976E+00
DAV:   2    -0.120246074806E+03   -0.47593E-01   -0.26310E-01  3640   0.457E+00    0.845E+00
DAV:   3    -0.120245200947E+03    0.87386E-03   -0.21806E-02  3528   0.150E+00    0.678E+00
DAV:   4    -0.120243987888E+03    0.12131E-02   -0.13397E-03  1680   0.684E-01    0.536E+00
DAV:   5    -0.120243616268E+03    0.37162E-03   -0.30628E-03  2064   0.425E-01    0.404E+00
DAV:   6    -0.120243460514E+03    0.15575E-03   -0.82068E-04  1440   0.315E-01    0.305E+00
DAV:   7    -0.120243374476E+03    0.86038E-04   -0.39398E-04  1200   0.243E-01
   1 F= -.12024337E+03 E0= -.12024337E+03  d E =-.288529E-77
```

These are its levels at every point that was run.

```
 k-point     1 :       0.0000    0.0000    0.0000
  band No.  band energies     occupation
     87      -0.4260      2.00000
     88      -0.2175      2.00000
     89       3.7274      0.00000
     90       4.1287      0.00000
 k-point     2 :       0.3333    0.0000    0.0000
  band No.  band energies     occupation
     87      -0.6759      2.00000
     88      -0.4953      2.00000
     89       3.4846      0.00000
     90       3.8602      0.00000
 k-point     3 :       0.0000    0.3333    0.0000
  band No.  band energies     occupation
     87      -0.5741      2.00000
     88      -0.2018      2.00000
     89       3.7258      0.00000
     90       4.1215      0.00000
 k-point     4 :       0.3333    0.3333    0.0000
  band No.  band energies     occupation
     87      -0.6340      2.00000
     88      -0.4810      2.00000
     89       3.5056      0.00000
     90       3.8836      0.00000
 k-point     5 :       0.0000    0.0000    0.5000
  band No.  band energies     occupation
     87      -0.4130      2.00000
     88      -0.2166      2.00000
     89       3.7207      0.00000
     90       4.1208      0.00000
 k-point     6 :       0.3333    0.0000    0.5000
  band No.  band energies     occupation
     87      -0.6893      2.00000
     88      -0.4854      2.00000
     89       3.4700      0.00000
     90       3.8520      0.00000
 k-point     7 :       0.0000    0.3333    0.5000
  band No.  band energies     occupation
     87      -0.5920      2.00000
     88      -0.2006      2.00000
     89       3.7181      0.00000
     90       4.1185      0.00000
 k-point     8 :       0.3333    0.3333    0.5000
  band No.  band energies     occupation
     87      -0.6452      2.00000
     88      -0.4770      2.00000
     89       3.4948      0.00000
     90       3.8794      0.00000
 k-point     9 :       0.0000    0.5000    0.3333
  band No.  band energies     occupation
     87      -0.5010      2.00000
     88      -0.1960      2.00000
     89       3.7194      0.00000
     90       4.1181      0.00000
 k-point    10 :      -0.5000    0.0000   -0.5000
  band No.  band energies     occupation
     87      -0.5847      2.00000
     88      -0.5596      2.00000
     89       3.3898      0.00000
     90       3.7649      0.00000
```

The valence top lies at (0, 0.5, 0.333) and the conduction bottom at (-0.5, 0, -0.5), so the gap is 3.3898 − (-0.1960) = 3.586 eV. Among these points the least direct gap is 3.915 eV, at (0, 0.5, 0.333). At the same settings the hybrid thus changes the gap by +1.602 eV. Those settings, with no rVV10, a lower cutoff and fewer points, take the gap from r²SCAN+rVV10's 1.989 to 1.984 eV, which no error bar here covers. Against the gap of the spectrum's own bands, HSE06's lies 3.5858 − 1.9890 = 1.5968 eV higher. Moving all their empty levels up by that puts their least direct gap at 2.293 + 1.597 = 3.89 eV.

For an error bar both were run again on a 2×2×2 mesh. First r²SCAN, then HSE06:

```
 k-point     7 :       0.0000    0.5000    0.5000
  band No.  band energies     occupation
     87       0.4904      2.00000
     88       0.8428      2.00000
     89       3.1262      0.00000
     90       3.5309      0.00000
 k-point     6 :       0.5000    0.0000    0.5000
  band No.  band energies     occupation
     87       0.4202      2.00000
     88       0.4422      2.00000
     89       2.8283      0.00000
     90       3.2143      0.00000
```

```
 k-point     7 :       0.0000    0.5000    0.5000
  band No.  band energies     occupation
     87      -0.5072      2.00000
     88      -0.1989      2.00000
     89       3.7178      0.00000
     90       4.1186      0.00000
 k-point     6 :       0.5000    0.0000    0.5000
  band No.  band energies     occupation
     87      -0.5864      2.00000
     88      -0.5617      2.00000
     89       3.3930      0.00000
     90       3.7686      0.00000
```

Here the gaps are 2.8283 − 0.8428 = 1.986 eV and 3.3930 − (-0.1989) = 3.592 eV, so the hybrid's change is +1.606 eV. HSE06's gaps on the two meshes differ by |3.5858 − 3.5919| = 0.0061 eV.

Heavy atoms' orbitals make up part of the band edges, so r²SCAN was also run with spinors and spin–orbit coupling, self-consistently on a 2×2×2 mesh with the band edges' own points added. Without the coupling it gave edges that are already printed above. These are the edges with it, where each level holds one electron.

```
 k-point     7 :       0.0000    0.5000    0.5000
  band No.  band energies     occupation
    173       0.5060      1.00000
    174       0.5060      1.00000
    175       0.8510      1.00000
    176       0.8511      1.00000
    177       3.1689      0.00000
    178       3.1689      0.00000
    179       3.5671      0.00000
    180       3.5671      0.00000
 k-point     6 :       0.5000    0.0000    0.5000
  band No.  band energies     occupation
    173       0.4633      1.00000
    174       0.4633      1.00000
    175       0.4763      1.00000
    176       0.4763      1.00000
    177       2.8798      0.00000
    178       2.8798      0.00000
    179       3.2596      0.00000
    180       3.2596      0.00000
```

The gap goes from 2.8283 − 0.8428 = 1.986 eV to 2.8798 − 0.8511 = 2.029 eV, a change of +0.043 eV. Added to HSE06's gap, that gives 3.63 eV. The spectrum below leaves the coupling out.

#### Which transitions are allowed

A transition's oscillator strength along an axis is f = ΔE |r|² / (ħ²/2m), with r the dipole between its two states, read from VASP's file WAVEDER. It is added up over degenerate levels, for one spin. ħ²/2m is 3.810 eV Å². Here and below, physical constants are CODATA's. V1 is the highest filled band and C1 the lowest empty one. Here a transition counts as allowed if f reaches 0.05 along some axis, as forbidden if it stays under 0.001, and as weak in between. These are the lowest at the points of the further run, among those from at most the 11 highest filled bands to at most the 7 lowest empty ones, with r²SCAN+rVV10's own energies.

At (0, -0.4, 0.333):

| ΔE (eV) | From | To | r² along x, y, z (Å²) | f along x | f along y | f along z | Kind |
| --- | --- | --- | --- | --- | --- | --- | --- |
| 2.296 | V1 (F p 98%) | C1 (Au d 55% and F p 43%) | 0.0002, 0.0000, 0.0001 | 0.0001 | 0.0000 | 0.0001 | forbidden |
| 2.670 | V2 (F p 93%) | C1 (Au d 55% and F p 43%) | 0.0000, 0.0005, 0.0000 | 0.0000 | 0.0004 | 0.0000 | forbidden |
| 2.697 | V1 (F p 98%) | C2 (Au d 54% and F p 44%) | 0.0000, 0.0000, 0.0001 | 0.0000 | 0.0000 | 0.0001 | forbidden |
| 2.857 | V3 (F p 94%) | C1 (Au d 55% and F p 43%) | 0.0000, 0.0048, 0.0000 | 0.0000 | 0.0036 | 0.0000 | weak |
| 2.901 | V4 (F p 96%) | C1 (Au d 55% and F p 43%) | 0.0000, 0.0092, 0.0000 | 0.0000 | 0.0070 | 0.0000 | weak |
| 2.969 | V5 (F p 93%) | C1 (Au d 55% and F p 43%) | 0.0000, 0.0019, 0.0000 | 0.0000 | 0.0014 | 0.0000 | weak |
| 3.017 | V6 (F p 89%) | C1 (Au d 55% and F p 43%) | 0.0000, 0.0032, 0.0000 | 0.0000 | 0.0026 | 0.0000 | weak |
| 3.055 | V7 (F p 94%) | C1 (Au d 55% and F p 43%) | 0.0002, 0.0000, 0.0014 | 0.0002 | 0.0000 | 0.0011 | weak |
| 3.067 | V8 (F p 96%) | C1 (Au d 55% and F p 43%) | 0.0000, 0.0000, 0.0008 | 0.0000 | 0.0000 | 0.0007 | forbidden |
| 3.072 | V2 (F p 93%) | C2 (Au d 54% and F p 44%) | 0.0000, 0.0014, 0.0000 | 0.0000 | 0.0011 | 0.0000 | weak |
| 3.126 | V9 (F p 91%) | C1 (Au d 55% and F p 43%) | 0.0000, 0.0106, 0.0000 | 0.0000 | 0.0087 | 0.0000 | weak |
| 3.207 | V10 (F p 65% and Au d 33%) | C1 (Au d 55% and F p 43%) | 0.0006, 0.0000, 0.0004 | 0.0005 | 0.0000 | 0.0004 | forbidden |

At (0, 0.5, 0.333):

| ΔE (eV) | From | To | r² along x, y, z (Å²) | f along x | f along y | f along z | Kind |
| --- | --- | --- | --- | --- | --- | --- | --- |
| 2.293 | V1 (F p 98%) | C1 (Au d 55% and F p 43%) | 0.0002, 0.0000, 0.0001 | 0.0001 | 0.0000 | 0.0000 | forbidden |
| 2.639 | V2 (F p 93%) | C1 (Au d 55% and F p 43%) | 0.0000, 0.0009, 0.0000 | 0.0000 | 0.0006 | 0.0000 | forbidden |
| 2.696 | V1 (F p 98%) | C2 (Au d 54% and F p 44%) | 0.0000, 0.0000, 0.0000 | 0.0000 | 0.0000 | 0.0000 | forbidden |
| 2.845 | V3 (F p 93%) | C1 (Au d 55% and F p 43%) | 0.0000, 0.0077, 0.0000 | 0.0000 | 0.0057 | 0.0000 | weak |
| 2.947 | V4 (F p 93%) | C1 (Au d 55% and F p 43%) | 0.0000, 0.0002, 0.0000 | 0.0000 | 0.0002 | 0.0000 | forbidden |
| 2.987 | V5 (F p 95%) | C1 (Au d 55% and F p 43%) | 0.0000, 0.0015, 0.0000 | 0.0000 | 0.0012 | 0.0000 | weak |
| 3.013 | V6 (F p 89%) | C1 (Au d 55% and F p 43%) | 0.0000, 0.0003, 0.0000 | 0.0000 | 0.0002 | 0.0000 | forbidden |
| 3.041 | V2 (F p 93%) | C2 (Au d 54% and F p 44%) | 0.0000, 0.0022, 0.0000 | 0.0000 | 0.0018 | 0.0000 | weak |
| 3.059 | V7 (F p 95%) | C1 (Au d 55% and F p 43%) | 0.0002, 0.0000, 0.0012 | 0.0002 | 0.0000 | 0.0009 | forbidden |
| 3.066 | V8 (F p 95%) | C1 (Au d 55% and F p 43%) | 0.0000, 0.0000, 0.0024 | 0.0000 | 0.0000 | 0.0019 | weak |
| 3.076 | V9 (F p 95%) | C1 (Au d 55% and F p 43%) | 0.0000, 0.0213, 0.0000 | 0.0000 | 0.0172 | 0.0000 | weak |
| 3.216 | V10 (F p 69% and Au d 29%) | C1 (Au d 55% and F p 43%) | 0.0004, 0.0000, 0.0002 | 0.0003 | 0.0000 | 0.0002 | forbidden |

At (-0.5, 0, -0.5):

| ΔE (eV) | From | To | r² along x, y, z (Å²) | f along x | f along y | f along z | Kind |
| --- | --- | --- | --- | --- | --- | --- | --- |
| 2.388 | V1 (F p 93%) | C1 (Au d 58% and F p 38%) | 0.0000, 0.0000, 0.0000 | 0.0000 | 0.0000 | 0.0000 | forbidden |
| 2.411 | V2 (F p 94%) | C1 (Au d 58% and F p 38%) | 0.0331, 0.0000, 0.0102 | 0.0209 | 0.0000 | 0.0065 | weak |
| 2.478 | V3 (F p 70% and Au d 27%) | C1 (Au d 58% and F p 38%) | 0.0001, 0.0000, 0.0411 | 0.0001 | 0.0000 | 0.0267 | weak |
| 2.603 | V4 (F p 93%) | C1 (Au d 58% and F p 38%) | 0.0000, 0.0000, 0.0000 | 0.0000 | 0.0000 | 0.0000 | forbidden |
| 2.775 | V1 (F p 93%) | C2 (Au d 57% and F p 40%) | 0.0096, 0.0000, 0.0098 | 0.0070 | 0.0000 | 0.0072 | weak |
| 2.777 | V5 (F p 91%) | C1 (Au d 58% and F p 38%) | 0.0187, 0.0000, 0.0230 | 0.0136 | 0.0000 | 0.0168 | weak |
| 2.798 | V2 (F p 94%) | C2 (Au d 57% and F p 40%) | 0.0000, 0.0000, 0.0000 | 0.0000 | 0.0000 | 0.0000 | forbidden |
| 2.806 | V6 (F p 87%) | C1 (Au d 58% and F p 38%) | 0.0000, 0.0002, 0.0000 | 0.0000 | 0.0001 | 0.0000 | forbidden |
| 2.815 | V7+8 (F p 93%) | C1 (Au d 58% and F p 38%) | 0.0000, 0.0000, 0.0000 | 0.0000 | 0.0000 | 0.0000 | forbidden |
| 2.865 | V3 (F p 70% and Au d 27%) | C2 (Au d 57% and F p 40%) | 0.0000, 0.0000, 0.0000 | 0.0000 | 0.0000 | 0.0000 | forbidden |
| 2.923 | V9 (F p 79% and Au d 19%) | C1 (Au d 58% and F p 38%) | 0.0022, 0.0000, 0.0345 | 0.0017 | 0.0000 | 0.0265 | weak |
| 2.969 | V10 (F p 53% and Au d 47%) | C1 (Au d 58% and F p 38%) | 0.0031, 0.0000, 0.0031 | 0.0024 | 0.0000 | 0.0024 | weak |

At Γ:

| ΔE (eV) | From | To | r² along x, y, z (Å²) | f along x | f along y | f along z | Kind |
| --- | --- | --- | --- | --- | --- | --- | --- |
| 2.321 | V1 (F p 99%) | C1 (Au d 55% and F p 43%) | 0.0000, 0.0000, 0.0002 | 0.0000 | 0.0000 | 0.0001 | forbidden |
| 2.570 | V2 (F p 96%) | C1 (Au d 55% and F p 43%) | 0.0000, 0.0001, 0.0000 | 0.0000 | 0.0001 | 0.0000 | forbidden |
| 2.726 | V1 (F p 99%) | C2 (Au d 54% and F p 44%) | 0.0001, 0.0000, 0.0006 | 0.0001 | 0.0000 | 0.0005 | forbidden |
| 2.974 | V2 (F p 96%) | C2 (Au d 54% and F p 44%) | 0.0000, 0.0006, 0.0000 | 0.0000 | 0.0005 | 0.0000 | forbidden |
| 2.978 | V3 (F p 98%) | C1 (Au d 55% and F p 43%) | 0.0000, 0.0041, 0.0000 | 0.0000 | 0.0032 | 0.0000 | weak |
| 2.986 | V4 (F p 53% and Au d 44%) | C1 (Au d 55% and F p 43%) | 0.0000, 0.0000, 0.0000 | 0.0000 | 0.0000 | 0.0000 | forbidden |
| 3.026 | V5 (F p 94%) | C1 (Au d 55% and F p 43%) | 0.0000, 0.0000, 0.0000 | 0.0000 | 0.0000 | 0.0000 | forbidden |
| 3.062 | V6 (F p 96%) | C1 (Au d 55% and F p 43%) | 0.0000, 0.0223, 0.0000 | 0.0000 | 0.0179 | 0.0000 | weak |
| 3.067 | V7 (F p 83% and Au d 13%) | C1 (Au d 55% and F p 43%) | 0.0000, 0.0000, 0.0000 | 0.0000 | 0.0000 | 0.0000 | forbidden |
| 3.125 | V8 (F p 97%) | C1 (Au d 55% and F p 43%) | 0.0000, 0.0022, 0.0000 | 0.0000 | 0.0018 | 0.0000 | weak |
| 3.143 | V9 (F p 98%) | C1 (Au d 55% and F p 43%) | 0.0001, 0.0000, 0.0021 | 0.0000 | 0.0000 | 0.0018 | weak |
| 3.166 | V10 (F p 65% and Au d 32%) | C1 (Au d 55% and F p 43%) | 0.0000, 0.0000, 0.0000 | 0.0000 | 0.0000 | 0.0000 | forbidden |

The lowest transition, at (0, 0.5, 0.333), goes from F p 98% to Au d 55% and F p 43%. It is forbidden. The lowest allowed one at the points listed lies 0.697 eV higher, at (-0.5, 0, -0.5).

#### The spectrum

These are rows of VASP's imaginary part, every 0.1 eV and then every 0.5, on the 5×5×3 mesh, from just under the gap, before any shift.

```
  frequency dependent IMAGINARY DIELECTRIC FUNCTION (independent particle, no local field effects) density-density
     E(ev)      X         Y         Z        XY        YZ        ZX
    2.000000    0.000000    0.000000    0.000000    0.000000    0.000000    0.000000
    2.100000    0.000000    0.000000    0.000000    0.000000    0.000000    0.000000
    2.200000    0.000000    0.000000    0.000000    0.000000    0.000000    0.000000
    2.300000    0.002234    0.002768    0.001351    0.000000    0.000000   -0.000920
    2.400000    0.128530    0.020049    0.081178    0.000000    0.000000    0.027736
    2.500000    0.036086    0.006077    0.027675    0.000000    0.000000    0.020065
    2.600000    0.023672    0.038003    0.067868    0.000000    0.000000    0.008446
    2.700000    0.038189    0.047994    0.074238    0.000000    0.000000    0.007356
    2.800000    0.211416    0.121463    0.120176    0.000000    0.000000   -0.031577
    2.900000    0.067700    0.144092    0.142402    0.000000    0.000000   -0.039889
    3.000000    0.111134    0.138417    0.617376    0.000000    0.000000   -0.139978
    3.100000    0.204987    0.224357    1.176293    0.000000    0.000000   -0.309147
    3.200000    0.177348    0.297880    0.708956    0.000000    0.000000   -0.157696
    3.300000    0.405322    0.533604    0.489713    0.000000    0.000000   -0.253044
    3.400000    0.421271    0.358755    0.853288    0.000000    0.000000   -0.426894
    3.500000    0.254760    0.425371    0.443325    0.000000    0.000000   -0.228990
    3.600000    0.358848    0.653190    0.907169    0.000000    0.000000   -0.473425
    3.700000    0.357314    0.521098    0.319377    0.000000    0.000000   -0.189541
    3.800000    0.328428    0.457547    0.383282    0.000000    0.000000   -0.248170
    3.900000    0.394116    0.337922    0.287991    0.000000    0.000000   -0.195602
    4.000000    0.377760    0.323303    0.232951    0.000000    0.000000   -0.195917
    4.100000    0.367059    0.270643    0.199619    0.000000    0.000000   -0.210724
    4.200000    0.266575    0.420222    0.180004    0.000000    0.000000   -0.159282
    4.300000    0.228501    0.407700    0.134893    0.000000    0.000000   -0.139486
    4.400000    0.173113    0.230132    0.110992    0.000000    0.000000   -0.110979
    4.500000    0.074349    0.169476    0.040254    0.000000    0.000000   -0.046939
    4.600000    0.032181    0.158154    0.032588    0.000000    0.000000   -0.029370
    4.700000    0.018602    0.237558    0.020658    0.000000    0.000000   -0.017232
    4.800000    0.308018    0.577323    0.883080    0.000000    0.000000   -0.517116
    4.900000    0.104599    0.221531    0.310786    0.000000    0.000000   -0.175225
    5.000000    1.427902    0.036798    2.602609    0.000000    0.000000   -1.908678
    5.100000    0.280680    0.756434    0.696695    0.000000    0.000000   -0.433950
    5.200000    0.619771    1.687759    1.572602    0.000000    0.000000   -0.965409
    5.300000    0.114172    0.797026    0.232853    0.000000    0.000000   -0.144851
    5.400000    0.058388    1.854906    0.148501    0.000000    0.000000   -0.078022
    5.500000    1.493468    2.700041    2.775343    0.000000    0.000000   -1.999289
    5.600000    0.195175    0.489331    0.254666    0.000000    0.000000   -0.213601
    5.700000    0.134885    0.253626    0.374794    0.000000    0.000000   -0.212657
    5.800000    0.104136    0.254286    0.285735    0.000000    0.000000   -0.162091
    5.900000    0.131723    0.430001    0.307727    0.000000    0.000000   -0.177203
    6.000000    0.364577   11.887246    0.940474    0.000000    0.000000   -0.536049
    6.100000    0.762313    4.753837    1.742218    0.000000    0.000000   -1.076050
    6.200000    2.222231    3.615480    5.824290    0.000000    0.000000   -3.500709
    6.300000    3.150017    2.265978    8.273883    0.000000    0.000000   -4.973395
    6.400000    4.296856    3.137016    7.995561    0.000000    0.000000   -5.698553
    6.500000    1.089866    4.493484    2.277323    0.000000    0.000000   -1.415170
    6.600000    0.432359    4.741130    1.032190    0.000000    0.000000   -0.515343
    6.700000    0.274982    2.284128    0.656778    0.000000    0.000000   -0.273125
    6.800000    0.139685    1.029522    0.431730    0.000000    0.000000   -0.074342
    6.900000    0.131230    2.020411    0.391835    0.000000    0.000000   -0.026531
    7.000000    0.106073    0.305396    0.314769    0.000000    0.000000    0.004305
    7.100000    0.087710    0.169528    0.272305    0.000000    0.000000    0.016071
    7.200000    0.104929    0.136879    0.406428    0.000000    0.000000    0.035114
    7.300000    0.098433    0.112062    0.335526    0.000000    0.000000    0.021540
    7.400000    0.115322    0.098469    0.233443    0.000000    0.000000    0.035761
    7.500000    0.198355    0.098739    0.273128    0.000000    0.000000    0.052287
    7.600000    0.230805    0.118599    0.221190    0.000000    0.000000    0.048170
    7.700000    0.284898    0.132456    0.228710    0.000000    0.000000    0.062906
    7.800000    0.336422    0.140349    0.281626    0.000000    0.000000    0.084468
    7.900000    0.447184    0.170287    0.311870    0.000000    0.000000    0.094856
    8.000000    0.365216    0.214443    0.340530    0.000000    0.000000    0.060187
    8.100000    0.327391    0.309617    0.303458    0.000000    0.000000    0.086294
    8.200000    0.330154    0.378866    0.274897    0.000000    0.000000    0.065861
    8.300000    0.318238    0.491023    0.288658    0.000000    0.000000    0.035142
    8.400000    0.343737    0.546273    0.253102    0.000000    0.000000    0.039059
    8.500000    0.449075    0.589173    0.273927    0.000000    0.000000    0.073386
    8.600000    0.657659    0.592028    0.350790    0.000000    0.000000    0.104398
    8.700000    0.808714    0.697610    0.493897    0.000000    0.000000    0.049195
    8.800000    0.975528    0.871309    0.536345    0.000000    0.000000    0.019427
    8.900000    1.009501    0.998630    0.608558    0.000000    0.000000   -0.057770
    9.000000    1.292666    1.108213    0.872372    0.000000    0.000000   -0.121453
    9.100000    1.543663    1.354043    1.383604    0.000000    0.000000    0.087088
    9.200000    1.535107    1.272378    1.150191    0.000000    0.000000    0.027968
    9.300000    1.968159    1.690648    1.275955    0.000000    0.000000    0.102693
    9.400000    2.047794    1.661192    1.601953    0.000000    0.000000    0.052801
    9.500000    2.180145    2.080825    1.869941    0.000000    0.000000    0.023336
    9.600000    2.831806    2.139671    2.046531    0.000000    0.000000   -0.024752
    9.700000    2.960362    2.087175    2.445882    0.000000    0.000000   -0.037743
    9.800000    3.225766    2.656744    2.912561    0.000000    0.000000    0.430118
    9.900000    3.381418    3.202453    2.864289    0.000000    0.000000    0.572410
   10.000000    4.138622    3.009978    3.306227    0.000000    0.000000    0.695700
   10.100000    2.993824    3.136381    2.968317    0.000000    0.000000    0.117426
   10.200000    2.922373    3.203745    3.189100    0.000000    0.000000    0.106144
   10.300000    2.609063    3.144741    3.228861    0.000000    0.000000   -0.102830
   10.400000    2.887599    3.130485    3.160996    0.000000    0.000000    0.209725
   10.500000    3.033418    2.845951    2.802518    0.000000    0.000000   -0.236833
   10.600000    2.820347    2.985208    3.063102    0.000000    0.000000   -0.366486
   10.700000    2.798398    3.050238    3.177370    0.000000    0.000000    0.009876
   10.800000    2.823425    2.583958    2.923354    0.000000    0.000000   -0.246866
   10.900000    3.486663    2.932090    8.752661    0.000000    0.000000   -2.623825
   11.000000    2.748137    2.373333    2.321752    0.000000    0.000000   -0.050509
   11.100000    2.518839    2.572758    2.503082    0.000000    0.000000   -0.000787
   11.200000    2.664874    3.578309    3.128067    0.000000    0.000000   -0.383984
   11.300000    2.600050    2.512442    2.598340    0.000000    0.000000   -0.113032
   11.400000    2.512350    2.428540    2.421947    0.000000    0.000000    0.013476
   11.500000    2.824559    2.705824    2.562957    0.000000    0.000000    0.040063
   11.600000    2.563379    2.455562    2.633161    0.000000    0.000000   -0.025920
   11.700000    2.739172    2.245427    2.345181    0.000000    0.000000   -0.034910
   11.800000    2.324394    2.177374    2.153563    0.000000    0.000000    0.050577
   11.900000    2.434330    1.856256    2.399686    0.000000    0.000000    0.040860
   12.000000    2.267531    1.930167    2.160540    0.000000    0.000000    0.120239
   12.100000    2.160305    1.903587    2.281051    0.000000    0.000000    0.015530
   12.200000    2.100013    1.785473    1.916910    0.000000    0.000000    0.160266
   12.500000    1.663254    1.392768    1.742276    0.000000    0.000000    0.069198
   13.000000    1.316856    1.344299    1.078068    0.000000    0.000000    0.174528
   13.500000    1.679054    1.299466    1.512500    0.000000    0.000000    0.148977
   14.000000    2.035923    1.456078    1.748246    0.000000    0.000000   -0.107402
   14.500000    1.503221    1.069491    1.645529    0.000000    0.000000    0.050707
   15.000000    1.167907    0.891732    0.982772    0.000000    0.000000   -0.028367
   15.500000    0.845658    0.712136    0.747096    0.000000    0.000000    0.065625
   16.000000    0.935642    0.779784    0.953293    0.000000    0.000000    0.022219
   16.500000    0.797423    0.656243    0.909668    0.000000    0.000000   -0.020982
   17.000000    1.220896    1.688495    1.432458    0.000000    0.000000   -0.017071
   17.500000    2.599982    2.328301    2.690203    0.000000    0.000000   -0.200613
   18.000000    2.706763    2.990935    2.899681    0.000000    0.000000   -0.099433
   18.500000    2.331312    2.536749    2.269392    0.000000    0.000000    0.064902
   19.000000    1.933464    2.809299    1.960494    0.000000    0.000000    0.082436
   19.500000    3.800120    2.701830    3.620928    0.000000    0.000000    0.192179
   20.000000    3.219341    2.785691    3.330826    0.000000    0.000000    0.442839
   20.500000    1.576141    1.441110    1.457407    0.000000    0.000000    0.023306
   21.000000    1.161042    0.985633    1.040983    0.000000    0.000000    0.061504
   21.500000    0.952384    1.100838    0.903274    0.000000    0.000000   -0.010587
   22.000000    1.087058    1.152273    1.137332    0.000000    0.000000    0.056851
   22.500000    1.347934    1.417109    1.174901    0.000000    0.000000   -0.010588
   23.000000    0.943268    1.155224    0.964209    0.000000    0.000000   -0.016499
```

Every transition under 30 eV was moved up by the 1.597 eV that brings the gap to HSE06's, with its dipole kept, and ε₁ was found again. That takes the mean static permittivity from 2.75 to 2.51, with principal values from 2.23 to 2.69.

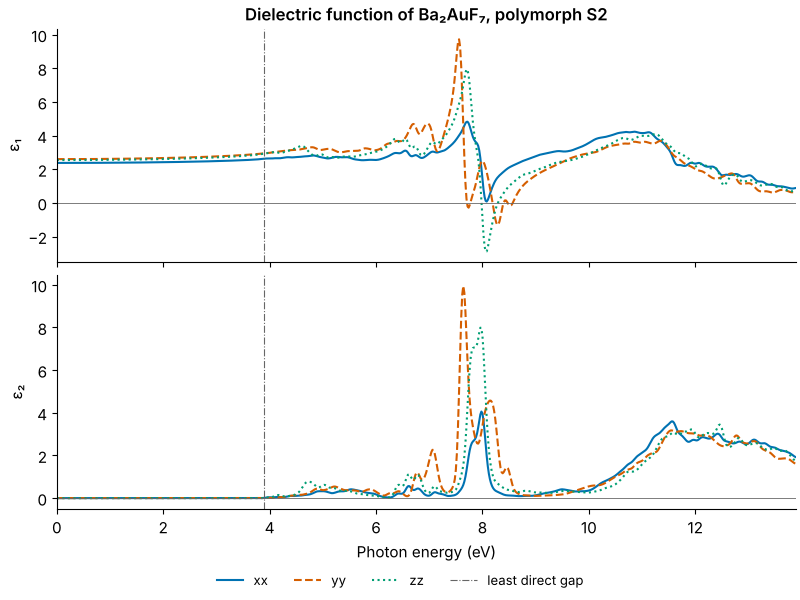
The real (top) and imaginary (bottom) diagonal parts of the dielectric tensor from independent transitions in r²SCAN+rVV10, moved up by 1.60 eV to HSE06's gap, smoothed by 0.05 eV.

The table gives the tensor that results, in the axes above, each value as a mean over 0.02 eV. The complex index is n + ik = √ε, the absorption coefficient is α = 4πk/λ, and the reflectance face on is |(√ε − 1)/(√ε + 1)|². In the table n, k and α are those of the mean of the tensor's diagonal, and R is the mean over its three principal polarisations.

| Energy (eV) | ε₁ xx | ε₁ yy | ε₁ zz | ε₁ xz | ε₂ xx | ε₂ yy | ε₂ zz | ε₂ xz | n | k | α (1/µm) | R (%) |
| --- | --- | --- | --- | --- | --- | --- | --- | --- | --- | --- | --- | --- |
| 0.0 | 2.37 | 2.60 | 2.54 | -0.21 | 0.00 | 0.00 | 0.00 | 0.00 | 1.583 | 0.000 | 0.00 | 5.1 |
| 0.5 | 2.38 | 2.60 | 2.55 | -0.21 | 0.00 | 0.00 | 0.00 | 0.00 | 1.584 | 0.000 | 0.00 | 5.1 |
| 1.0 | 2.38 | 2.62 | 2.56 | -0.22 | 0.00 | 0.00 | 0.00 | 0.00 | 1.587 | 0.000 | 0.00 | 5.1 |
| 1.5 | 2.40 | 2.63 | 2.58 | -0.22 | 0.00 | 0.00 | 0.00 | 0.00 | 1.593 | 0.000 | 0.00 | 5.2 |
| 2.0 | 2.42 | 2.66 | 2.61 | -0.23 | 0.00 | 0.00 | 0.00 | 0.00 | 1.601 | 0.000 | 0.00 | 5.3 |
| 2.5 | 2.44 | 2.70 | 2.65 | -0.24 | 0.00 | 0.00 | 0.00 | 0.00 | 1.612 | 0.000 | 0.00 | 5.5 |
| 2.9 | 2.47 | 2.75 | 2.69 | -0.26 | 0.00 | 0.00 | 0.00 | 0.00 | 1.624 | 0.000 | 0.00 | 5.6 |
| 3.0 | 2.48 | 2.76 | 2.70 | -0.26 | 0.00 | 0.00 | 0.00 | 0.00 | 1.627 | 0.000 | 0.00 | 5.7 |
| 3.1 | 2.49 | 2.78 | 2.72 | -0.27 | 0.00 | 0.00 | 0.00 | 0.00 | 1.631 | 0.000 | 0.00 | 5.8 |
| 3.2 | 2.50 | 2.79 | 2.73 | -0.27 | 0.00 | 0.00 | 0.00 | 0.00 | 1.635 | 0.000 | 0.00 | 5.8 |
| 3.3 | 2.51 | 2.81 | 2.75 | -0.28 | 0.00 | 0.00 | 0.00 | 0.00 | 1.640 | 0.000 | 0.00 | 5.9 |
| 3.4 | 2.52 | 2.82 | 2.77 | -0.28 | 0.00 | 0.00 | 0.00 | 0.00 | 1.645 | 0.000 | 0.00 | 5.9 |
| 3.5 | 2.54 | 2.84 | 2.79 | -0.29 | 0.00 | 0.00 | 0.00 | 0.00 | 1.650 | 0.000 | 0.00 | 6.0 |
| 3.6 | 2.55 | 2.86 | 2.81 | -0.30 | 0.00 | 0.00 | 0.00 | 0.00 | 1.656 | 0.000 | 0.00 | 6.1 |
| 3.7 | 2.57 | 2.89 | 2.84 | -0.31 | 0.00 | 0.00 | 0.00 | 0.00 | 1.663 | 0.000 | 0.00 | 6.2 |
| 3.8 | 2.59 | 2.91 | 2.88 | -0.31 | 0.00 | 0.00 | 0.00 | 0.00 | 1.672 | 0.000 | 0.00 | 6.3 |
| 3.9 | 2.63 | 2.95 | 2.93 | -0.32 | 0.00 | 0.00 | 0.00 | 0.00 | 1.684 | 0.001 | 0.03 | 6.5 |
| 4.0 | 2.60 | 2.97 | 2.96 | -0.34 | 0.10 | 0.02 | 0.11 | 0.02 | 1.686 | 0.023 | 0.94 | 6.5 |
| 4.1 | 2.70 | 3.04 | 3.12 | -0.32 | 0.05 | 0.01 | 0.05 | 0.03 | 1.718 | 0.011 | 0.46 | 7.0 |
| 4.2 | 2.65 | 3.06 | 2.94 | -0.39 | 0.03 | 0.04 | 0.09 | 0.01 | 1.698 | 0.015 | 0.65 | 6.7 |
| 4.3 | 2.70 | 3.11 | 3.05 | -0.43 | 0.05 | 0.06 | 0.08 | 0.01 | 1.718 | 0.018 | 0.79 | 7.0 |
| 4.4 | 2.66 | 3.13 | 3.11 | -0.43 | 0.16 | 0.12 | 0.11 | -0.03 | 1.722 | 0.037 | 1.64 | 7.0 |
| 4.5 | 2.76 | 3.17 | 3.30 | -0.49 | 0.09 | 0.15 | 0.18 | -0.04 | 1.755 | 0.039 | 1.80 | 7.5 |
| 4.6 | 2.75 | 3.20 | 3.47 | -0.53 | 0.11 | 0.14 | 0.48 | -0.11 | 1.773 | 0.068 | 3.19 | 7.8 |
| 4.7 | 2.72 | 3.24 | 3.03 | -0.42 | 0.18 | 0.21 | 0.93 | -0.25 | 1.737 | 0.127 | 6.06 | 7.5 |
| 4.8 | 2.83 | 3.34 | 2.87 | -0.46 | 0.19 | 0.31 | 0.73 | -0.17 | 1.740 | 0.117 | 5.71 | 7.5 |
| 4.9 | 2.77 | 3.17 | 2.79 | -0.46 | 0.37 | 0.50 | 0.46 | -0.23 | 1.711 | 0.130 | 6.46 | 7.1 |
| 5.0 | 2.71 | 3.16 | 2.94 | -0.49 | 0.37 | 0.33 | 0.76 | -0.37 | 1.719 | 0.142 | 7.18 | 7.3 |
| 5.1 | 2.61 | 3.19 | 2.63 | -0.27 | 0.27 | 0.43 | 0.48 | -0.24 | 1.681 | 0.117 | 6.03 | 6.6 |
| 5.2 | 2.71 | 3.16 | 2.78 | -0.36 | 0.28 | 0.63 | 0.71 | -0.34 | 1.705 | 0.158 | 8.31 | 7.2 |
| 5.3 | 2.70 | 3.01 | 2.70 | -0.34 | 0.35 | 0.50 | 0.32 | -0.19 | 1.678 | 0.117 | 6.27 | 6.6 |
| 5.4 | 2.69 | 3.00 | 2.75 | -0.34 | 0.31 | 0.40 | 0.36 | -0.23 | 1.681 | 0.105 | 5.76 | 6.6 |
| 5.5 | 2.69 | 3.04 | 2.76 | -0.36 | 0.42 | 0.39 | 0.36 | -0.23 | 1.686 | 0.115 | 6.39 | 6.7 |
| 5.6 | 2.57 | 3.14 | 2.74 | -0.32 | 0.39 | 0.35 | 0.25 | -0.20 | 1.681 | 0.098 | 5.59 | 6.6 |
| 5.7 | 2.53 | 3.07 | 2.84 | -0.33 | 0.35 | 0.25 | 0.20 | -0.20 | 1.679 | 0.080 | 4.61 | 6.5 |
| 5.8 | 2.54 | 3.31 | 2.86 | -0.33 | 0.26 | 0.43 | 0.17 | -0.16 | 1.706 | 0.084 | 4.95 | 6.9 |
| 5.9 | 2.58 | 3.25 | 2.98 | -0.37 | 0.23 | 0.44 | 0.13 | -0.14 | 1.715 | 0.078 | 4.67 | 7.0 |
| 6.0 | 2.53 | 3.13 | 3.04 | -0.37 | 0.17 | 0.24 | 0.12 | -0.11 | 1.705 | 0.052 | 3.16 | 6.8 |
| 6.1 | 2.61 | 3.20 | 3.14 | -0.43 | 0.07 | 0.15 | 0.04 | -0.05 | 1.728 | 0.025 | 1.56 | 7.1 |
| 6.2 | 2.73 | 3.56 | 3.33 | -0.54 | 0.03 | 0.16 | 0.03 | -0.03 | 1.791 | 0.021 | 1.32 | 8.0 |
| 6.3 | 2.87 | 3.48 | 3.61 | -0.71 | 0.02 | 0.26 | 0.02 | -0.02 | 1.823 | 0.027 | 1.74 | 8.4 |
| 6.4 | 2.94 | 3.81 | 3.67 | -0.75 | 0.30 | 0.55 | 0.87 | -0.51 | 1.869 | 0.154 | 9.97 | 9.4 |
| 6.5 | 3.00 | 3.65 | 3.61 | -0.76 | 0.12 | 0.22 | 0.34 | -0.20 | 1.850 | 0.062 | 4.06 | 8.9 |
| 6.6 | 3.24 | 4.09 | 4.03 | -1.04 | 1.21 | 0.03 | 2.22 | -1.62 | 1.968 | 0.293 | 19.60 | 12.1 |
| 6.7 | 2.82 | 4.94 | 3.32 | -0.47 | 0.26 | 0.69 | 0.63 | -0.39 | 1.927 | 0.136 | 9.26 | 10.1 |
| 6.8 | 2.73 | 3.54 | 2.99 | -0.28 | 0.59 | 1.28 | 1.49 | -0.92 | 1.785 | 0.314 | 21.61 | 9.5 |
| 6.9 | 2.68 | 4.57 | 2.86 | -0.18 | 0.11 | 0.82 | 0.24 | -0.14 | 1.839 | 0.106 | 7.40 | 8.7 |
| 7.0 | 2.90 | 4.74 | 3.38 | -0.49 | 0.05 | 1.80 | 0.14 | -0.07 | 1.924 | 0.173 | 12.29 | 10.3 |
| 7.1 | 2.94 | 2.59 | 3.33 | -0.49 | 0.81 | 2.55 | 1.62 | -1.10 | 1.780 | 0.466 | 33.54 | 11.2 |
| 7.2 | 3.05 | 3.17 | 3.67 | -0.65 | 0.19 | 0.50 | 0.26 | -0.21 | 1.819 | 0.088 | 6.39 | 8.5 |
| 7.3 | 3.10 | 4.33 | 3.91 | -0.75 | 0.10 | 0.25 | 0.27 | -0.15 | 1.945 | 0.053 | 3.92 | 10.2 |
| 7.4 | 3.40 | 5.51 | 4.48 | -1.11 | 0.10 | 0.26 | 0.29 | -0.16 | 2.112 | 0.051 | 3.83 | 12.5 |
| 7.5 | 3.69 | 7.03 | 5.13 | -1.50 | 0.13 | 0.41 | 0.31 | -0.18 | 2.300 | 0.061 | 4.67 | 14.9 |
| 7.6 | 4.09 | 11.36 | 5.98 | -2.03 | 0.39 | 12.76 | 0.98 | -0.56 | 2.802 | 0.841 | 64.75 | 23.0 |
| 7.7 | 5.05 | -2.50 | 8.67 | -3.62 | 0.77 | 6.54 | 1.77 | -1.09 | 2.067 | 0.732 | 57.15 | 27.1 |
| 7.8 | 3.73 | 0.53 | 4.35 | -1.19 | 2.79 | 3.59 | 7.52 | -4.48 | 2.040 | 1.136 | 89.80 | 22.1 |
| 7.9 | 3.23 | 1.47 | 2.28 | -0.10 | 2.74 | 2.22 | 7.00 | -4.25 | 1.864 | 1.070 | 85.67 | 18.6 |
| 8.0 | 0.90 | 3.00 | -2.09 | 3.10 | 5.13 | 3.42 | 9.25 | -6.72 | 1.811 | 1.637 | 132.73 | 26.2 |
| 8.1 | 0.29 | 1.61 | -2.46 | 3.67 | 1.09 | 4.45 | 2.27 | -1.42 | 1.101 | 1.183 | 97.09 | 32.3 |
| 8.2 | 1.11 | -0.23 | -0.86 | 2.56 | 0.37 | 4.69 | 0.85 | -0.41 | 0.994 | 0.991 | 82.37 | 36.2 |
| 8.3 | 1.58 | -2.25 | 0.11 | 1.92 | 0.28 | 2.06 | 0.67 | -0.28 | 0.646 | 0.777 | 65.34 | 38.3 |
| 8.4 | 1.85 | 0.58 | 0.59 | 1.60 | 0.14 | 1.08 | 0.43 | -0.07 | 1.038 | 0.264 | 22.49 | 21.8 |
| 8.5 | 2.11 | -0.58 | 1.01 | 1.28 | 0.13 | 1.72 | 0.39 | -0.02 | 0.993 | 0.375 | 32.34 | 16.5 |
| 8.6 | 2.25 | 0.27 | 1.27 | 1.09 | 0.11 | 0.30 | 0.32 | 0.00 | 1.129 | 0.109 | 9.47 | 6.4 |
| 8.7 | 2.41 | 0.79 | 1.54 | 0.95 | 0.09 | 0.16 | 0.27 | 0.02 | 1.259 | 0.069 | 6.11 | 2.7 |
| 8.8 | 2.54 | 1.17 | 1.70 | 0.86 | 0.11 | 0.14 | 0.41 | 0.03 | 1.344 | 0.080 | 7.16 | 2.8 |
| 8.9 | 2.65 | 1.42 | 1.79 | 0.77 | 0.10 | 0.11 | 0.33 | 0.02 | 1.398 | 0.065 | 5.82 | 3.1 |
| 9.0 | 2.78 | 1.63 | 1.93 | 0.70 | 0.12 | 0.10 | 0.24 | 0.04 | 1.455 | 0.052 | 4.77 | 3.6 |
| 9.1 | 2.88 | 1.82 | 2.05 | 0.65 | 0.20 | 0.10 | 0.27 | 0.06 | 1.501 | 0.063 | 5.81 | 4.1 |
| 9.2 | 2.94 | 1.99 | 2.16 | 0.59 | 0.24 | 0.12 | 0.23 | 0.05 | 1.538 | 0.064 | 5.94 | 4.6 |
| 9.3 | 3.02 | 2.12 | 2.30 | 0.56 | 0.29 | 0.14 | 0.24 | 0.07 | 1.577 | 0.070 | 6.60 | 5.1 |
| 9.4 | 3.08 | 2.28 | 2.40 | 0.51 | 0.34 | 0.14 | 0.28 | 0.09 | 1.610 | 0.079 | 7.56 | 5.5 |
| 9.5 | 3.05 | 2.42 | 2.47 | 0.45 | 0.45 | 0.17 | 0.33 | 0.10 | 1.630 | 0.097 | 9.33 | 5.8 |
| 9.6 | 3.07 | 2.58 | 2.51 | 0.43 | 0.38 | 0.23 | 0.35 | 0.07 | 1.652 | 0.096 | 9.32 | 6.1 |
| 9.7 | 3.13 | 2.71 | 2.56 | 0.39 | 0.32 | 0.31 | 0.30 | 0.08 | 1.676 | 0.092 | 9.09 | 6.5 |
| 9.8 | 3.28 | 2.81 | 2.66 | 0.36 | 0.33 | 0.38 | 0.28 | 0.07 | 1.710 | 0.096 | 9.55 | 7.0 |
| 9.9 | 3.39 | 2.90 | 2.78 | 0.34 | 0.32 | 0.49 | 0.29 | 0.04 | 1.741 | 0.104 | 10.48 | 7.4 |
| 10.0 | 3.56 | 2.96 | 2.92 | 0.33 | 0.35 | 0.56 | 0.26 | 0.04 | 1.777 | 0.110 | 11.10 | 8.0 |
| 10.1 | 3.76 | 2.99 | 3.05 | 0.34 | 0.46 | 0.60 | 0.28 | 0.07 | 1.812 | 0.123 | 12.59 | 8.5 |
| 10.2 | 3.87 | 3.10 | 3.20 | 0.28 | 0.66 | 0.59 | 0.35 | 0.10 | 1.847 | 0.144 | 14.94 | 9.1 |
| 10.3 | 3.90 | 3.28 | 3.36 | 0.21 | 0.81 | 0.70 | 0.49 | 0.06 | 1.883 | 0.177 | 18.44 | 9.7 |
| 10.4 | 3.99 | 3.38 | 3.47 | 0.20 | 0.93 | 0.86 | 0.53 | 0.01 | 1.912 | 0.203 | 21.37 | 10.2 |
| 10.5 | 4.09 | 3.44 | 3.66 | 0.21 | 1.05 | 1.01 | 0.62 | -0.06 | 1.945 | 0.229 | 24.41 | 10.8 |
| 10.6 | 4.18 | 3.47 | 3.81 | 0.30 | 1.30 | 1.11 | 0.88 | -0.12 | 1.974 | 0.278 | 29.87 | 11.5 |
| 10.7 | 4.30 | 3.56 | 3.93 | 0.47 | 1.53 | 1.35 | 1.30 | 0.06 | 2.013 | 0.347 | 37.64 | 12.4 |
| 10.8 | 4.19 | 3.58 | 3.72 | 0.36 | 1.61 | 1.30 | 1.20 | 0.06 | 1.987 | 0.344 | 37.69 | 12.1 |
| 10.9 | 4.21 | 3.64 | 3.89 | 0.26 | 1.99 | 1.70 | 1.29 | 0.11 | 2.020 | 0.410 | 45.30 | 13.0 |
| 11.0 | 4.18 | 3.59 | 4.02 | 0.32 | 2.05 | 1.67 | 1.60 | 0.07 | 2.030 | 0.437 | 48.71 | 13.3 |
| 11.1 | 4.27 | 3.60 | 4.00 | 0.18 | 2.21 | 2.07 | 1.83 | 0.04 | 2.050 | 0.497 | 55.88 | 14.1 |
| 11.2 | 4.15 | 3.54 | 4.06 | 0.21 | 2.86 | 2.14 | 1.99 | -0.03 | 2.058 | 0.567 | 64.31 | 14.9 |
| 11.3 | 3.75 | 3.74 | 4.07 | 0.49 | 2.98 | 2.13 | 2.50 | -0.02 | 2.057 | 0.617 | 70.70 | 15.5 |
| 11.4 | 3.58 | 3.67 | 3.61 | 0.53 | 3.22 | 2.69 | 2.89 | 0.43 | 2.035 | 0.721 | 83.25 | 16.3 |
| 11.5 | 3.18 | 3.25 | 3.42 | 0.06 | 3.38 | 3.16 | 2.82 | 0.56 | 1.977 | 0.790 | 92.03 | 16.6 |
| 11.6 | 2.24 | 2.63 | 3.01 | -0.43 | 4.04 | 3.04 | 3.34 | 0.53 | 1.868 | 0.929 | 109.23 | 18.0 |
| 11.7 | 2.35 | 2.60 | 2.98 | -0.17 | 3.01 | 3.13 | 2.93 | 0.13 | 1.825 | 0.828 | 98.24 | 15.9 |
| 11.8 | 2.12 | 2.27 | 2.67 | -0.30 | 2.85 | 3.10 | 3.17 | 0.05 | 1.761 | 0.863 | 103.25 | 15.9 |
| 11.9 | 2.49 | 2.19 | 2.76 | -0.14 | 2.57 | 3.07 | 3.23 | -0.12 | 1.781 | 0.831 | 100.23 | 15.5 |
| 12.0 | 2.06 | 2.01 | 1.95 | -0.36 | 2.76 | 3.10 | 3.03 | 0.08 | 1.672 | 0.887 | 107.89 | 15.7 |
| 12.1 | 2.40 | 1.94 | 2.38 | -0.28 | 2.96 | 2.86 | 2.82 | -0.27 | 1.716 | 0.840 | 103.02 | 15.1 |
| 12.2 | 2.16 | 1.69 | 2.18 | 0.12 | 2.82 | 2.97 | 3.06 | -0.36 | 1.670 | 0.883 | 109.22 | 15.6 |
| 12.3 | 2.24 | 1.42 | 2.02 | 0.05 | 2.78 | 2.95 | 3.13 | 0.00 | 1.643 | 0.898 | 111.99 | 15.8 |
| 12.4 | 2.14 | 1.44 | 2.30 | -0.28 | 2.96 | 2.62 | 3.07 | -0.31 | 1.650 | 0.874 | 109.89 | 15.3 |
| 12.5 | 1.48 | 1.52 | 0.72 | 0.69 | 2.99 | 2.60 | 5.22 | -1.22 | 1.589 | 1.133 | 143.60 | 19.7 |
| 12.6 | 1.70 | 1.75 | 1.33 | 0.39 | 2.77 | 2.42 | 2.35 | -0.07 | 1.511 | 0.831 | 106.19 | 13.8 |
| 12.7 | 1.69 | 1.93 | 1.66 | 0.14 | 2.55 | 2.63 | 2.48 | 0.01 | 1.559 | 0.819 | 105.46 | 13.7 |
| 12.8 | 1.80 | 1.20 | 1.77 | 0.12 | 2.66 | 3.30 | 3.13 | -0.37 | 1.583 | 0.957 | 124.12 | 16.6 |
| 12.9 | 1.52 | 1.22 | 1.21 | 0.38 | 2.56 | 2.55 | 2.59 | -0.09 | 1.449 | 0.885 | 115.76 | 14.8 |
| 13.0 | 1.65 | 1.22 | 1.40 | 0.25 | 2.51 | 2.44 | 2.44 | 0.00 | 1.461 | 0.843 | 111.06 | 13.8 |
| 13.1 | 1.51 | 0.98 | 1.31 | 0.25 | 2.85 | 2.70 | 2.57 | 0.03 | 1.459 | 0.927 | 123.12 | 15.6 |
| 13.2 | 1.23 | 0.57 | 1.01 | 0.16 | 2.55 | 2.49 | 2.61 | -0.04 | 1.351 | 0.944 | 126.26 | 16.0 |
| 13.3 | 1.25 | 0.70 | 1.10 | 0.26 | 2.72 | 2.24 | 2.34 | -0.04 | 1.351 | 0.900 | 121.38 | 14.9 |
| 13.4 | 1.08 | 0.67 | 1.19 | 0.32 | 2.32 | 2.16 | 2.18 | 0.06 | 1.305 | 0.850 | 115.48 | 13.8 |
| 13.5 | 1.01 | 0.62 | 0.96 | 0.23 | 2.44 | 1.85 | 2.40 | 0.03 | 1.276 | 0.875 | 119.71 | 14.3 |
| 13.6 | 0.99 | 0.78 | 0.97 | 0.23 | 2.24 | 1.89 | 2.16 | 0.11 | 1.265 | 0.828 | 114.19 | 13.1 |
| 13.7 | 0.84 | 0.71 | 0.73 | 0.20 | 2.17 | 1.88 | 2.29 | 0.00 | 1.226 | 0.862 | 119.64 | 14.0 |
| 13.8 | 0.80 | 0.55 | 0.67 | 0.19 | 2.11 | 1.80 | 1.93 | 0.18 | 1.169 | 0.833 | 116.44 | 13.5 |
| 14.0 | 0.74 | 0.72 | 0.64 | 0.16 | 1.89 | 1.40 | 1.84 | 0.04 | 1.128 | 0.758 | 107.50 | 11.6 |
| 14.5 | 1.11 | 1.05 | 0.92 | 0.23 | 1.37 | 1.13 | 1.15 | 0.10 | 1.143 | 0.531 | 78.10 | 6.4 |
| 15.0 | 1.66 | 1.23 | 1.58 | 0.10 | 1.68 | 1.30 | 1.63 | 0.14 | 1.347 | 0.570 | 86.68 | 7.7 |
| 15.5 | 1.19 | 1.07 | 1.15 | 0.02 | 2.04 | 1.57 | 1.78 | 0.01 | 1.278 | 0.704 | 110.55 | 10.1 |
| 16.0 | 0.72 | 0.84 | 1.01 | 0.11 | 1.60 | 1.15 | 1.53 | 0.06 | 1.122 | 0.635 | 103.06 | 8.6 |
| 16.5 | 0.90 | 1.12 | 0.79 | 0.11 | 1.26 | 0.84 | 1.14 | -0.05 | 1.087 | 0.496 | 83.00 | 5.7 |
| 17.0 | 1.01 | 1.32 | 1.19 | 0.08 | 0.90 | 0.75 | 0.76 | 0.05 | 1.139 | 0.352 | 60.62 | 3.1 |
| 17.5 | 1.39 | 1.59 | 1.63 | 0.11 | 0.92 | 0.76 | 0.85 | 0.03 | 1.281 | 0.329 | 58.42 | 3.6 |
| 18.0 | 1.61 | 1.87 | 1.82 | 0.03 | 0.84 | 0.66 | 0.89 | -0.01 | 1.361 | 0.292 | 53.35 | 3.9 |
| 18.5 | 2.22 | 2.84 | 2.52 | 0.08 | 1.06 | 1.29 | 1.17 | -0.03 | 1.630 | 0.360 | 67.57 | 7.5 |
| 19.0 | 2.87 | 2.58 | 2.50 | -0.06 | 2.22 | 1.76 | 2.17 | 0.04 | 1.733 | 0.592 | 113.97 | 11.4 |
| 19.5 | 1.44 | 1.80 | 1.45 | -0.05 | 2.72 | 3.47 | 2.83 | -0.24 | 1.574 | 0.956 | 188.88 | 16.4 |
| 20.0 | 0.72 | 0.86 | 0.71 | 0.17 | 2.53 | 3.01 | 2.58 | 0.03 | 1.337 | 1.013 | 205.28 | 17.6 |
| 20.5 | 1.24 | 1.03 | 0.87 | 0.12 | 1.97 | 2.56 | 2.23 | 0.09 | 1.328 | 0.849 | 176.31 | 13.5 |
| 21.0 | 2.16 | 0.16 | 1.13 | 0.16 | 3.01 | 2.97 | 3.35 | 0.16 | 1.494 | 1.041 | 221.57 | 19.3 |
| 21.5 | -0.87 | -0.04 | -0.38 | 0.14 | 3.62 | 2.57 | 3.42 | 0.32 | 1.183 | 1.353 | 294.80 | 28.0 |
| 22.0 | -1.03 | -0.76 | -0.89 | -0.05 | 1.62 | 1.44 | 1.42 | 0.10 | 0.652 | 1.147 | 255.69 | 35.5 |
| 22.5 | -0.55 | -0.40 | -0.43 | -0.06 | 1.20 | 1.12 | 1.06 | 0.08 | 0.615 | 0.914 | 208.53 | 28.6 |
| 23.0 | -0.18 | 0.12 | -0.18 | -0.10 | 0.95 | 1.03 | 1.01 | 0.02 | 0.679 | 0.734 | 171.20 | 19.4 |
| 23.5 | 0.15 | 0.08 | 0.09 | 0.02 | 1.00 | 1.17 | 1.08 | 0.02 | 0.774 | 0.701 | 166.86 | 14.9 |
| 24.0 | 0.00 | 0.12 | -0.10 | -0.06 | 1.19 | 1.29 | 1.15 | 0.07 | 0.782 | 0.776 | 188.76 | 17.3 |
| 24.5 | -0.07 | -0.01 | -0.15 | -0.06 | 0.97 | 1.21 | 1.14 | -0.01 | 0.718 | 0.769 | 190.96 | 19.0 |
| 25.0 | -0.05 | -0.03 | -0.08 | 0.00 | 0.94 | 1.10 | 0.82 | 0.02 | 0.672 | 0.711 | 180.08 | 18.8 |

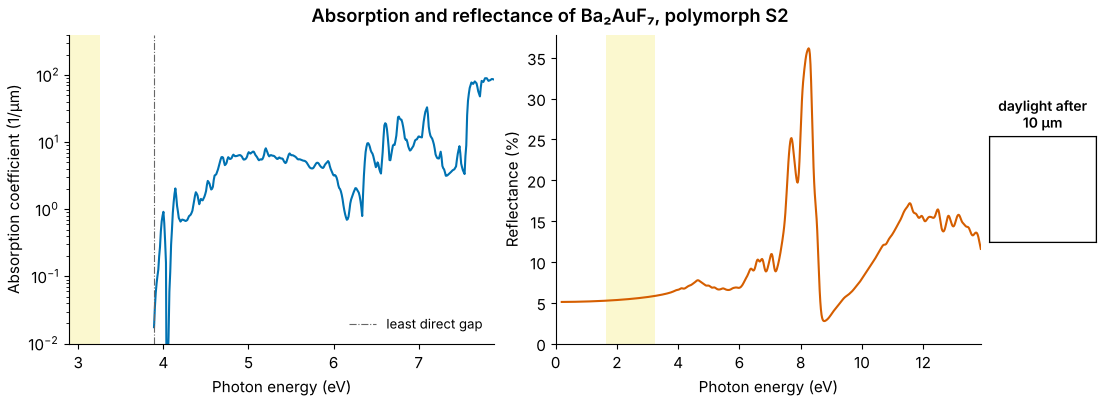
The absorption coefficient of the mean permittivity (left), and the reflectance face on as a mean over polarisations, smoothed by 0.05 eV (middle), moved up by 1.60 eV to HSE06's gap. Yellow marks the visible range. The square is the colour of daylight after 10 µm of the crystal, with no loss to reflection.

Daylight that has passed 10 µm of the crystal has the CIELAB coordinates L* 100, a* 0, b* 0, which is colourless. With no shift it has L* 91, a* 3, b* 119, which is yellow. Daylight and the eye are the CIE's standards, D65 and the observer of 1931. Excitons, which are left out, absorb below the gap, and so could colour it.

These are the most prominent peaks of the mean ε₂ between bands below 14 eV, after smoothing by 0.1 eV. The shares are those of the transitions within 0.25 eV of each, by the shells on which they start and end.

| Energy (eV) | ε₂ | Largest shares |
| --- | --- | --- |
| 4.98 | 0.43 | F p → Au d 44%, F p → F p 33% and Au d → Au d 9% |
| 7.06 | 0.77 | F p → Au d 52% and F p → F p 40% |
| 7.92 | 4.43 | F p → Au d 46% and F p → F p 35% |
| 11.58 | 3.16 | F p → Ba d 36% and F p → F p 18% |

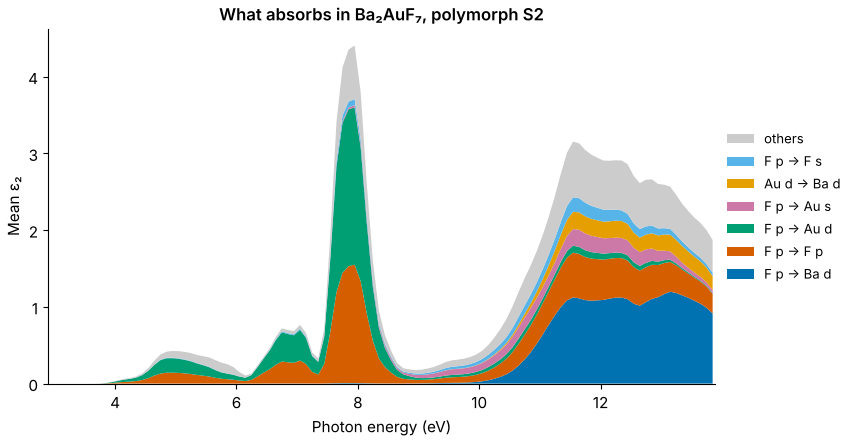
The mean ε₂, moved up by 1.60 eV to HSE06's gap, smoothed by 0.1 eV and split by the shells on which its transitions start and end. The shares are those at the coarser mesh's points, by the states' weights in the atoms' spheres.

#### Energy loss and films

A fast electron loses energy in proportion to −Im(1/ε), which peaks at a plasmon, where ε₁ passes through zero. A peak at which ε₁ stays far from zero comes from transitions between bands, and the main plasmon can lie above the range shown. Local fields, which are left out, move such peaks, and transitions above 30 eV count here only by their static part. The curve is highest near the end of its range, and isn't reliable there, since local fields can damp such a rise strongly and the calculated bands are running out.

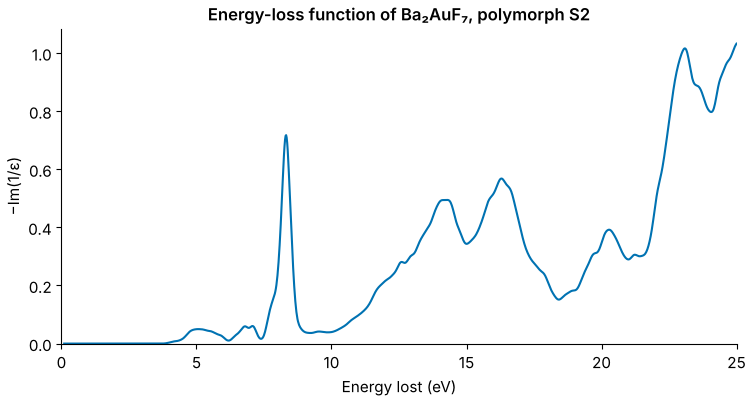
The loss function of the mean permittivity, as fast electrons would see it at small angles, moved up by 1.60 eV to HSE06's gap, smoothed by 0.1 eV.

| Peak (eV) | −Im(1/ε) | ε₁ there | ε₂ there |
| --- | --- | --- | --- |
| 8.32 | 0.72 | 0.05 | 0.59 |
| 14.28 | 0.49 | 0.91 | 1.48 |
| 16.30 | 0.57 | 0.81 | 1.21 |
| 23.08 | 1.02 | -0.03 | 0.97 |

A free-standing film of thickness d passes the share |(1 − r²) e^(iδ) / (1 − r² e^(2iδ))|² of the light, with r = (√ε − 1)/(√ε + 1) and δ = 2π √ε d/λ. The table gives it in %, for the mean permittivity.

| Wavelength (nm) | 50 nm | 200 nm | 1000 nm |
| --- | --- | --- | --- |
| 193 | 60.7 | 14.8 | 0.0 |
| 248 | 60.0 | 21.1 | 0.1 |
| 355 | 78.8 | 95.2 | 85.2 |
| 405 | 81.0 | 81.4 | 99.4 |
| 486 | 84.5 | 84.7 | 83.2 |
| 589 | 88.0 | 98.2 | 81.2 |
| 656 | 89.8 | 99.9 | 96.6 |
| 1064 | 95.5 | 82.7 | 100.0 |
| 1550 | 97.8 | 82.6 | 99.5 |
| 2500 | 99.1 | 89.6 | 88.8 |

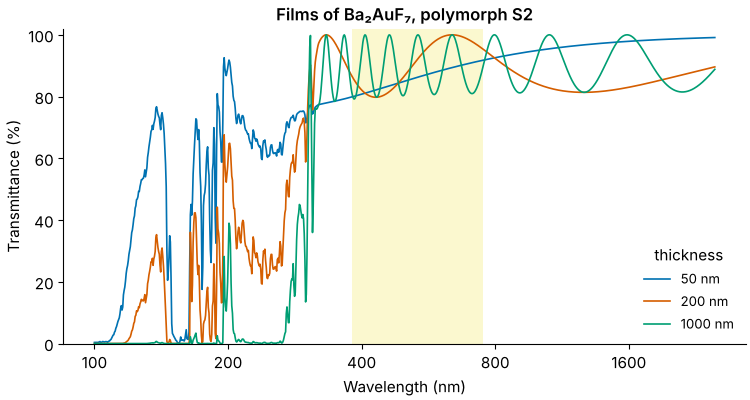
The transmittance of free-standing films of fine grains, with their interference fringes, moved up by 1.60 eV to HSE06's gap. Yellow marks the visible range.

#### Refractive index

Under the gap the principal indices are the roots of the tensor's eigenvalues, and the birefringence is the greatest less the least. The lattice's part, which lowers the index in the infrared, is left out.

| Wavelength (nm) | Least | Middle | Greatest | Mean | Birefringence |
| --- | --- | --- | --- | --- | --- |
| 355 | 1.532 | 1.685 | 1.726 | 1.648 | 0.194 |
| 405 | 1.520 | 1.664 | 1.699 | 1.628 | 0.179 |
| 486 | 1.511 | 1.646 | 1.678 | 1.612 | 0.167 |
| 589 | 1.505 | 1.634 | 1.664 | 1.601 | 0.159 |
| 656 | 1.503 | 1.630 | 1.659 | 1.597 | 0.156 |
| 1064 | 1.497 | 1.619 | 1.646 | 1.587 | 0.149 |
| 1550 | 1.496 | 1.615 | 1.642 | 1.584 | 0.147 |
| 2500 | 1.495 | 1.614 | 1.640 | 1.583 | 0.146 |
| 5000 | 1.494 | 1.613 | 1.639 | 1.582 | 0.145 |

The Abbe number is (n₅₈₉ − 1)/(n₄₈₆ − n₆₅₆) = 0.6012/0.01443 = 42. Infrared phonons and excitons, which are missing, would both lower it.

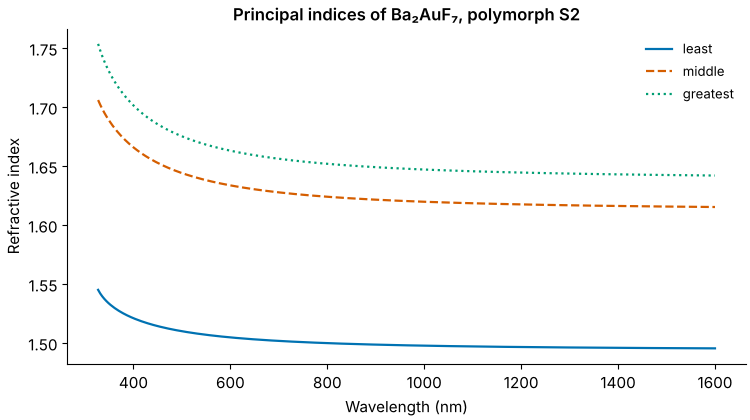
The three principal refractive indices where the crystal doesn't absorb by direct transitions, moved up by 1.60 eV to HSE06's gap. The lattice's part is left out.

Up to 2.92 eV the mean permittivity fits Sellmeier's form n² = 1.8886 + 0.6175 λ²/(λ² − 0.03196), with λ in µm, and misses by 7.0e-05 as a root mean square. From it come the group index, n − λ dn/dλ, and the dispersion of the group velocity, λ³/(2πc²) d²n/dλ². The lattice's part, which turns the dispersion negative in the infrared, is left out.

| Wavelength (nm) | Index | Group index | Dispersion (fs²/mm) |
| --- | --- | --- | --- |
| 486 | 1.613 | 1.683 | 214 |
| 589 | 1.603 | 1.646 | 152 |
| 656 | 1.599 | 1.632 | 128 |
| 1064 | 1.589 | 1.600 | 68 |
| 1550 | 1.586 | 1.591 | 45 |
| 2500 | 1.584 | 1.586 | 27 |

#### Excitons

The gap is indirect, so this is the exciton between the two band edges, and not the one that light makes directly. The band structure's run gave the edges' curvatures along x, y and z, as inverse masses in units of the free electron's: 0.047, 0.661, 0.000 for holes and 0.136, 0.567, 0.094 for electrons. Their means are 0.236 and 0.266, so the reduced mass is μ = 1/(0.236 + 0.266) = 1.993. With the electronic permittivity ε = 2.51, the hydrogen model binds an exciton by 13.606 eV × μ/ε² = 4319 meV, at a radius of 0.529 Å × ε/μ = 0.7 Å. That radius is under 8 Å, the least at which the model is trusted here, so the number only says that the exciton is tightly bound.

#### As a solar absorber

A film of thickness d with a mirror behind it absorbs the share 1 − exp(−2αd) of each energy in the standard spectrum AM1.5G (ASTM G173, 1000 W/m²), which gives its short-circuit current J. Its dark current is taken as the emission of a perfect absorber with its gap of 3.5858 eV, without spin–orbit coupling, at 300 K: J₀ = 2πq (kT)³ (x² + 2x + 2) exp(−x)/(h³c²) = 3.08e-54 mA/cm², with q the electron's charge and x the gap over kT. So a weak edge lowers the current, and isn't allowed to raise the open-circuit voltage, V = kT ln(J/J₀ + 1)/q. The efficiency is the greatest power on the diode's curve, J × V × the fill factor, over the sunlight's. All the sunlight above the gap would give 0.3 mA/cm² and 0.9%, which is Shockley and Queisser's limit. Defects, reflection and transport are left out.

| Thickness (nm) | J (mA/cm²) | Share of the light above the gap (%) | V (V) | Fill factor | Efficiency (%) |
| --- | --- | --- | --- | --- | --- |
| 50 | 0.00 | 0 | 2.999 | 0.951 | 0.0 |
| 100 | 0.00 | 0 | 3.016 | 0.951 | 0.0 |
| 200 | 0.00 | 1 | 3.033 | 0.951 | 0.0 |
| 500 | 0.01 | 2 | 3.053 | 0.951 | 0.0 |
| 1000 | 0.01 | 3 | 3.066 | 0.952 | 0.0 |
| 2000 | 0.01 | 5 | 3.076 | 0.952 | 0.0 |
| 5000 | 0.02 | 7 | 3.085 | 0.952 | 0.1 |

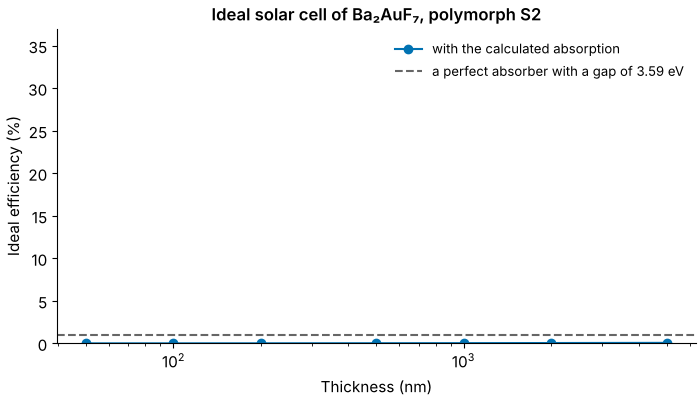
An ideal solar cell's efficiency against the film's thickness, with two passes of the light and a perfect absorber's dark current.

#### Error bars

Each value was found again from the coarser mesh's spectrum, and with the gap raised by its own error bar. Its error bar is the root of the sum of the two changes' squares. That covers the sampling of the Brillouin zone alone, and not along a₃, where both meshes have the same count. The last column has each value with r²SCAN+rVV10's own gap, and so shows how much it hangs on the functional. Neither covers excitons, local fields or the lattice's motion.

|  | Finer mesh | Coarser mesh | Gap raised by its error bar | ± | With no shift |
| --- | --- | --- | --- | --- | --- |
| Mean electronic permittivity after the shift | 2.506 | 2.501 | 2.505 | 0.005 | 2.749 |
| Least principal permittivity | 2.232 | 2.230 | 2.232 | 0.002 | 2.391 |
| Greatest principal permittivity | 2.686 | 2.681 | 2.685 | 0.005 | 2.986 |
| Mean index at 589 nm | 1.6012 | 1.5996 | 1.6010 | 0.0017 | 1.7027 |
| Birefringence at 589 nm without local fields | 0.1589 | 0.1578 | 0.1587 | 0.0011 | 0.2184 |
| Abbe number | 41.7 | 41.8 | 41.8 | 0.2 | – |
| Energy at which absorption first reaches 1 per µm (eV) | 4.114 | 4.275 | 4.121 | 0.161 | 2.530 |
| Absorption 0.5 eV above the least direct gap (1/µm) | 1.73 | 1.72 | 1.76 | 0.03 | 1.10 |
| Absorption 1 eV above the least direct gap (1/µm) | 6.41 | 5.91 | 6.44 | 0.50 | 4.25 |
| Ideal solar efficiency of a 500 nm film (%) | 0.02 | 0.01 | 0.02 | 0.01 | 6.63 |
| Ideal solar efficiency of a 2 µm film (%) | 0.04 | 0.03 | 0.04 | 0.01 | 10.41 |
| Solar limit of a perfect absorber with the same gap (%) | 0.94 | 0.94 | 0.92 | 0.02 | 23.07 |
| Reflectance at 589 nm (%) | 5.36 | 5.34 | 5.36 | 0.02 | 6.78 |

The error bar of HSE06's gaps is the 0.0061 eV between its two meshes, and covers the mesh alone.

#### Limits

The least gap is 0.30 eV under the least direct one, and absorption between the two, which needs a phonon, is left out.

The shift rests on HSE06. Another hybrid can give another gap, which the error bars don't cover.

The exciton's radius is too small for the hydrogen model, so its binding is only a rough size.

Local fields differ between the axes, so they can change the birefringence by far more than its error bar here. A self-consistent response to a field includes them, and this spectrum doesn't.



Further known sources of error: the limited number of empty bands.

## Carrier masses of Ba2AuF7 (S2)

The bands are VASP's, in r²SCAN, with a Hubbard U where the polymorph has one.

The values are those of state S2, which stands for the polymorph.

### The bands

The cell, in Å, is the one relaxed in r²SCAN+rVV10, with 20 atoms. Tensors below are in its Cartesian frame, directions in square brackets are the nearest short multiples of its vectors, within 8°, and k-points are fractions of its reciprocal vectors.

```
    0.0000    -5.4289     0.0000
   -6.5959     0.0000     0.0106
    1.6729     0.0000    -9.0550
```

The density was found in r²SCAN without spin–orbit coupling, in VASP, with plane waves to 500 eV on a 5×4×3 mesh. rVV10, which serves the forces, is left out.

VASP printed these iterations, with the energy, its change and the residuals:

```
       N       E                     dE             d eps       ncg     rms          rms(c)
DAV:   1    -0.315088881949E+03   -0.31509E+03   -0.47676E+00  7680   0.166E+01    0.868E+00
DAV:   2    -0.314997097494E+03    0.91784E-01   -0.62735E-01  8110   0.992E+00    0.372E+00
DAV:   3    -0.314991553982E+03    0.55435E-02   -0.11265E-01  8090   0.216E+00    0.169E+00
DAV:   4    -0.314990296679E+03    0.12573E-02   -0.27896E-02  7990   0.192E+00    0.464E-01
DAV:   5    -0.314989458416E+03    0.83826E-03   -0.63225E-03  8510   0.965E-01    0.149E-01
DAV:   6    -0.314989403339E+03    0.55077E-04   -0.13756E-03  7990   0.290E-01    0.430E-02
DAV:   7    -0.314989256905E+03    0.14643E-03   -0.96678E-05  4670   0.137E-01    0.392E-02
DAV:   8    -0.314989237448E+03    0.19457E-04   -0.19831E-04  5520   0.141E-01    0.271E-02
DAV:   9    -0.314989257726E+03   -0.20278E-04   -0.10644E-04  4230   0.773E-02    0.336E-02
DAV:  10    -0.314989264987E+03   -0.72608E-05   -0.16431E-05  3570   0.507E-02    0.182E-02
DAV:  11    -0.314989258299E+03    0.66882E-05   -0.12087E-05  3570   0.354E-02    0.224E-02
DAV:  12    -0.314989255816E+03    0.24828E-05   -0.80355E-06  3570   0.319E-02
   1 F= -.31498926E+03 E0= -.31498926E+03  d E =-.149171E-36
```

Transport needs the bands' slopes within a few kT of each edge, which a uniform mesh smooths over where a valley is narrow. So the levels were found on an 8×6×6 mesh. No band bends sharply enough near an edge to need a finer spacing there. The mesh has 100 distinct k-points. 18 valence and 2 conduction bands come within 1.2 eV of the edges, and BoltzTraP2 fitted each by a Fourier series that reaches 100 Å in real space. The density, the levels and the fit took 263 s on 60 CPUs (Intel Xeon).

These are the levels in eV that VASP returned at those k-points, beginning with the nearest to either edge. V1 is the highest valence level and C1 the lowest conduction level.

| k | V3 | V2 | V1 | C1 | C2 |
| --- | --- | --- | --- | --- | --- |
| (0.5, 0, 0.5) | 0.3474 | 0.4197 | 0.4423 | 2.8275 | 3.2134 |
| (0, 0.5, 0.5) | 0.2874 | 0.4902 | 0.8423 | 3.1254 | 3.5299 |
| (0, 0.5, 0.333) | 0.2921 | 0.4954 | 0.8421 | 3.1272 | 3.5299 |
| (0, 0.5, 0.167) | 0.3007 | 0.5056 | 0.8414 | 3.1307 | 3.5304 |
| (0, 0.5, 0) | 0.3047 | 0.5105 | 0.8410 | 3.1325 | 3.5307 |
| (0, 0.333, 0.5) | 0.3386 | 0.4106 | 0.8381 | 3.1264 | 3.5304 |
| (0, 0.333, −0.333) | 0.3321 | 0.4152 | 0.8380 | 3.1282 | 3.5306 |
| (0, 0.333, 0.333) | 0.3438 | 0.4169 | 0.8378 | 3.1280 | 3.5317 |
| (0.5, 0, 0.333) | 0.3279 | 0.4205 | 0.4385 | 2.8323 | 3.2161 |
| (0, 0.333, −0.167) | 0.3327 | 0.4245 | 0.8374 | 3.1315 | 3.5317 |
| (0, 0.333, 0.167) | 0.3438 | 0.4266 | 0.8372 | 3.1313 | 3.5329 |
| (0, 0.333, 0) | 0.3390 | 0.4297 | 0.8370 | 3.1330 | 3.5331 |
| (0.5, 0.167, 0.5) | 0.3541 | 0.3976 | 0.4205 | 2.8395 | 3.2260 |
| (0, 0.167, 0.5) | 0.2620 | 0.5160 | 0.8290 | 3.1286 | 3.5320 |
| (0, 0.167, −0.333) | 0.2421 | 0.5118 | 0.8288 | 3.1300 | 3.5326 |
| (0, 0.167, 0.333) | 0.2683 | 0.5138 | 0.8287 | 3.1298 | 3.5340 |
| (0.5, 0, 0.167) | 0.2815 | 0.4224 | 0.4311 | 2.8412 | 3.2213 |
| (0, 0.167, −0.167) | 0.2214 | 0.5056 | 0.8281 | 3.1331 | 3.5357 |
| (0, 0.167, 0) | 0.2391 | 0.5037 | 0.8280 | 3.1345 | 3.5380 |
| (0, 0.167, 0.167) | 0.2618 | 0.5080 | 0.8280 | 3.1328 | 3.5369 |
| (0.5, 0.167, 0.333) | 0.3395 | 0.3953 | 0.4138 | 2.8432 | 3.2289 |
| (0.5, 0.167, −0.333) | 0.3329 | 0.4016 | 0.4252 | 2.8437 | 3.2279 |
| (0, 0, 0.5) | 0.2704 | 0.5882 | 0.8242 | 3.1297 | 3.5327 |
| (0.5, 0, 0) | 0.2517 | 0.4230 | 0.4276 | 2.8457 | 3.2240 |
| (0, 0, 0.333) | 0.2583 | 0.5847 | 0.8239 | 3.1309 | 3.5346 |
| (0, 0, 0.167) | 0.2228 | 0.5778 | 0.8237 | 3.1338 | 3.5386 |
| (0, 0, 0) | 0.1716 | 0.5745 | 0.8232 | 3.1351 | 3.5404 |
| (0.5, 0.167, 0.167) | 0.3005 | 0.3971 | 0.4121 | 2.8512 | 3.2336 |
| (0.5, 0.167, −0.167) | 0.2894 | 0.4030 | 0.4226 | 2.8515 | 3.2327 |
| (0.5, 0.167, 0) | 0.2707 | 0.4006 | 0.4161 | 2.8552 | 3.2355 |
| (0.5, 0.333, 0.5) | 0.3410 | 0.4081 | 0.4161 | 2.8625 | 3.2510 |
| (0.5, 0.333, 0.333) | 0.3263 | 0.4013 | 0.4201 | 2.8653 | 3.2533 |
| (0.5, 0.333, −0.333) | 0.3354 | 0.4041 | 0.4219 | 2.8656 | 3.2524 |
| (0.375, 0, 0.5) | 0.3218 | 0.3503 | 0.4978 | 2.8706 | 3.2592 |
| (0.5, 0.333, 0.167) | 0.2973 | 0.3920 | 0.4286 | 2.8711 | 3.2569 |
| (0.5, 0.333, −0.167) | 0.3162 | 0.3963 | 0.4303 | 2.8715 | 3.2560 |
| (0.5, 0.5, 0.5) | 0.3157 | 0.4288 | 0.4298 | 2.8738 | 3.2634 |
| (0.5, 0.333, 0) | 0.2990 | 0.3909 | 0.4331 | 2.8743 | 3.2584 |
| (0.375, 0, 0.333) | 0.3156 | 0.3469 | 0.4952 | 2.8748 | 3.2618 |
| (0.5, 0.5, 0.333) | 0.3204 | 0.4234 | 0.4370 | 2.8764 | 3.2652 |
| (0.125, 0.5, 0.5) | 0.3034 | 0.4801 | 0.7926 | 3.0875 | 3.4897 |
| (0.125, 0.5, 0.333) | 0.3087 | 0.4853 | 0.7918 | 3.0893 | 3.4899 |
| (0.125, 0.5, 0.167) | 0.3179 | 0.4950 | 0.7905 | 3.0932 | 3.4908 |
| (0.125, 0.5, 0) | 0.3223 | 0.4995 | 0.7897 | 3.0950 | 3.4911 |
| (0.375, 0.167, 0.5) | 0.3267 | 0.3420 | 0.4896 | 2.8806 | 3.2698 |
| (0.5, 0.5, 0.167) | 0.3289 | 0.4108 | 0.4508 | 2.8811 | 3.2680 |
| (0.375, 0, 0.167) | 0.3124 | 0.3428 | 0.4904 | 2.8829 | 3.2671 |
| (0.5, 0.5, 0) | 0.3343 | 0.4042 | 0.4571 | 2.8836 | 3.2696 |
| (0.375, 0.167, 0.333) | 0.3224 | 0.3408 | 0.4850 | 2.8841 | 3.2726 |
| (0.375, 0.167, −0.333) | 0.3140 | 0.3359 | 0.4917 | 2.8845 | 3.2716 |
| (0.125, 0.333, 0.5) | 0.3284 | 0.4050 | 0.7845 | 3.0866 | 3.4884 |
| (0.125, 0.333, −0.333) | 0.3251 | 0.4111 | 0.7842 | 3.0887 | 3.4887 |
| (0.125, 0.333, 0.333) | 0.3346 | 0.4088 | 0.7834 | 3.0885 | 3.4900 |
| (0.375, 0, 0) | 0.3134 | 0.3413 | 0.4882 | 2.8868 | 3.2696 |
| (0.125, 0.333, −0.167) | 0.3302 | 0.4202 | 0.7830 | 3.0925 | 3.4902 |
| (0.125, 0.333, 0.167) | 0.3376 | 0.4184 | 0.7823 | 3.0922 | 3.4915 |
| (0.125, 0.333, 0) | 0.3363 | 0.4237 | 0.7820 | 3.0942 | 3.4916 |
| (0.375, 0.167, 0.167) | 0.3242 | 0.3282 | 0.4825 | 2.8913 | 3.2770 |
| (0.375, 0.167, −0.167) | 0.3069 | 0.3362 | 0.4893 | 2.8918 | 3.2763 |
| (0.375, 0.167, 0) | 0.3159 | 0.3310 | 0.4848 | 2.8950 | 3.2789 |
| (0.375, 0.333, 0.5) | 0.3391 | 0.3555 | 0.5114 | 2.9001 | 3.2909 |
| (0.375, 0.333, 0.333) | 0.3338 | 0.3497 | 0.5090 | 2.9026 | 3.2929 |
| (0.375, 0.333, −0.333) | 0.3455 | 0.3607 | 0.5121 | 2.9032 | 3.2920 |
| (0.125, 0.167, 0.5) | 0.2731 | 0.5003 | 0.7644 | 3.0850 | 3.4862 |
| (0.125, 0.167, −0.333) | 0.2543 | 0.4975 | 0.7643 | 3.0870 | 3.4871 |
| (0.125, 0.167, −0.167) | 0.2344 | 0.4928 | 0.7636 | 3.0908 | 3.4904 |
| (0.125, 0.167, 0.333) | 0.2753 | 0.4983 | 0.7635 | 3.0867 | 3.4884 |
| (0.125, 0.167, 0) | 0.2469 | 0.4907 | 0.7629 | 3.0924 | 3.4927 |
| (0.125, 0.167, 0.167) | 0.2661 | 0.4936 | 0.7628 | 3.0904 | 3.4917 |
| (0.375, 0.333, 0.167) | 0.3382 | 0.3516 | 0.5072 | 2.9082 | 3.2962 |
| (0.375, 0.333, −0.167) | 0.3513 | 0.3610 | 0.5105 | 2.9084 | 3.2952 |
| (0.375, 0.5, 0.5) | 0.3656 | 0.3952 | 0.5299 | 2.9095 | 3.3013 |
| (0.375, 0.333, 0) | 0.3513 | 0.3548 | 0.5084 | 2.9111 | 3.2973 |
| (0.375, 0.5, 0.333) | 0.3673 | 0.4007 | 0.5290 | 2.9118 | 3.3026 |
| (0.375, 0.5, 0.167) | 0.3735 | 0.4072 | 0.5276 | 2.9166 | 3.3051 |
| (0.375, 0.5, 0) | 0.3769 | 0.4095 | 0.5274 | 2.9190 | 3.3063 |
| (0.125, 0, 0.333) | 0.2618 | 0.5735 | 0.7492 | 3.0860 | 3.4871 |
| (0.125, 0, 0.5) | 0.2758 | 0.5766 | 0.7492 | 3.0841 | 3.4850 |
| (0.125, 0, 0) | 0.1831 | 0.5634 | 0.7489 | 3.0916 | 3.4932 |
| (0.125, 0, 0.167) | 0.2221 | 0.5666 | 0.7488 | 3.0898 | 3.4913 |
| (0.25, 0, 0.5) | 0.2995 | 0.5455 | 0.5465 | 2.9759 | 3.3711 |
| (0.25, 0, 0.333) | 0.2806 | 0.5427 | 0.5480 | 2.9791 | 3.3735 |
| (0.25, 0.167, 0.5) | 0.2991 | 0.4395 | 0.6099 | 2.9816 | 3.3769 |
| (0.25, 0.167, 0.333) | 0.2854 | 0.4400 | 0.6073 | 2.9841 | 3.3795 |
| (0.25, 0.167, −0.333) | 0.2846 | 0.4396 | 0.6103 | 2.9846 | 3.3783 |
| (0.25, 0, 0.167) | 0.2463 | 0.5368 | 0.5498 | 2.9850 | 3.3781 |
| (0.25, 0, 0) | 0.2408 | 0.5337 | 0.5509 | 2.9878 | 3.3803 |
| (0.25, 0.167, 0.167) | 0.2625 | 0.4397 | 0.6055 | 2.9896 | 3.3834 |
| (0.25, 0.167, −0.167) | 0.2551 | 0.4399 | 0.6087 | 2.9901 | 3.3823 |
| (0.25, 0.333, 0.5) | 0.3043 | 0.3839 | 0.6511 | 2.9922 | 3.3885 |
| (0.25, 0.167, 0) | 0.2537 | 0.4397 | 0.6065 | 2.9926 | 3.3848 |
| (0.25, 0.333, 0.333) | 0.3153 | 0.3815 | 0.6492 | 2.9944 | 3.3902 |
| (0.25, 0.333, −0.333) | 0.3115 | 0.3938 | 0.6510 | 2.9948 | 3.3891 |
| (0.25, 0.5, 0.5) | 0.3289 | 0.4500 | 0.6668 | 2.9973 | 3.3943 |
| (0.25, 0.333, 0.167) | 0.3255 | 0.3903 | 0.6469 | 2.9991 | 3.3926 |
| (0.25, 0.333, −0.167) | 0.3236 | 0.4015 | 0.6487 | 2.9994 | 3.3914 |
| (0.25, 0.5, 0.333) | 0.3342 | 0.4542 | 0.6656 | 2.9994 | 3.3950 |
| (0.25, 0.333, 0) | 0.3286 | 0.4001 | 0.6467 | 3.0015 | 3.3932 |
| (0.25, 0.5, 0.167) | 0.3445 | 0.4628 | 0.6633 | 3.0038 | 3.3965 |
| (0.25, 0.5, 0) | 0.3490 | 0.4670 | 0.6622 | 3.0060 | 3.3972 |

BoltzTraP2 returned 0.8423 eV for the valence band's top and 2.8276 eV for the conduction band's bottom. Their difference is a gap of 1.985 eV, against 1.989 eV in the run that relaxed the cell, which had rVV10 and other settings. A semilocal gap is too narrow, and a hybrid functional widens it by mixing in exact exchange. In separate runs in our DFT code, the dielectric-dependent hybrid of r²SCAN made this state's gap 4.056 eV wider than r²SCAN did, so for transport the two sides were moved that much further apart. That matters only for carriers that heat excites across it, and leaves the masses as they are.

A series can swing between its points, so 40 further k-points beside the edges were calculated and kept out of the fit:

| k | V1 calculated | V1 fitted | C1 calculated | C1 fitted |
| --- | --- | --- | --- | --- |
| (0.009, 0.329, −0.493) | 0.8377 | 0.8376 | 3.1262 | 3.1262 |
| (0.006, 0.359, 0.481) | 0.8392 | 0.8391 | 3.1259 | 3.1260 |
| (−0.024, 0.349, −0.453) | 0.8368 | 0.8370 | 3.1248 | 3.1249 |
| (−0.044, 0.401, 0.462) | 0.8343 | 0.8344 | 3.1208 | 3.1208 |
| (0.009, 0.495, 0.007) | 0.8407 | 0.8407 | 3.1322 | 3.1323 |
| (0.006, −0.474, −0.019) | 0.8407 | 0.8407 | 3.1322 | 3.1324 |
| (−0.024, −0.484, 0.047) | 0.8390 | 0.8391 | 3.1308 | 3.1309 |
| (−0.044, −0.432, −0.038) | 0.8337 | 0.8337 | 3.1275 | 3.1275 |
| (0.009, 0.495, 0.174) | 0.8411 | 0.8412 | 3.1303 | 3.1304 |
| (0.006, −0.474, 0.148) | 0.8411 | 0.8411 | 3.1309 | 3.1310 |
| (−0.024, −0.484, 0.214) | 0.8396 | 0.8397 | 3.1283 | 3.1283 |
| (−0.044, −0.432, 0.129) | 0.8339 | 0.8341 | 3.1265 | 3.1266 |
| (0.009, 0.495, 0.341) | 0.8419 | 0.8419 | 3.1268 | 3.1269 |
| (0.006, −0.474, 0.315) | 0.8418 | 0.8418 | 3.1275 | 3.1275 |
| (−0.024, −0.484, 0.381) | 0.8403 | 0.8404 | 3.1249 | 3.1249 |
| (−0.044, −0.432, 0.295) | 0.8348 | 0.8350 | 3.1233 | 3.1232 |
| (0.009, 0.495, −0.493) | 0.8422 | 0.8421 | 3.1252 | 3.1252 |
| (0.006, −0.474, 0.481) | 0.8423 | 0.8421 | 3.1253 | 3.1253 |
| (−0.024, −0.484, −0.453) | 0.8406 | 0.8405 | 3.1242 | 3.1241 |
| (−0.044, −0.432, 0.462) | 0.8352 | 0.8354 | 3.1206 | 3.1207 |
| (−0.491, −0.005, 0.174) | 0.4338 | 0.4321 | 2.8411 | 2.8411 |
| (−0.493, 0.026, 0.148) | 0.4303 | 0.4292 | 2.8425 | 2.8424 |
| (0.476, 0.016, 0.214) | 0.4414 | 0.4359 | 2.8405 | 2.8405 |
| (0.456, 0.068, 0.129) | 0.4458 | 0.4358 | 2.8500 | 2.8500 |
| (−0.491, −0.005, 0.341) | 0.4404 | 0.4395 | 2.8322 | 2.8322 |
| (−0.493, 0.026, 0.315) | 0.4369 | 0.4361 | 2.8336 | 2.8336 |
| (0.476, 0.016, 0.381) | 0.4466 | 0.4431 | 2.8319 | 2.8319 |
| (0.456, 0.068, 0.295) | 0.4487 | 0.4408 | 2.8416 | 2.8416 |
| (−0.491, −0.005, −0.493) | 0.4434 | 0.4428 | 2.8278 | 2.8278 |
| (−0.493, 0.026, 0.481) | 0.4420 | 0.4416 | 2.8280 | 2.8280 |
| (0.476, 0.016, −0.453) | 0.4487 | 0.4457 | 2.8297 | 2.8297 |
| (0.456, 0.068, 0.462) | 0.4534 | 0.4474 | 2.8355 | 2.8355 |
| (−0.491, 0.162, 0.341) | 0.4164 | 0.4151 | 2.8425 | 2.8425 |
| (−0.493, 0.193, 0.315) | 0.4108 | 0.4113 | 2.8474 | 2.8474 |
| (0.476, 0.183, 0.381) | 0.4209 | 0.4171 | 2.8451 | 2.8450 |
| (0.456, 0.235, 0.295) | 0.4287 | 0.4229 | 2.8588 | 2.8588 |
| (−0.491, 0.162, −0.493) | 0.4231 | 0.4220 | 2.8391 | 2.8391 |
| (−0.493, 0.193, 0.481) | 0.4163 | 0.4165 | 2.8431 | 2.8431 |
| (0.476, 0.183, −0.453) | 0.4273 | 0.4235 | 2.8436 | 2.8436 |
| (0.456, 0.235, 0.462) | 0.4323 | 0.4253 | 2.8542 | 2.8542 |

Over all the bands, weighted by how near each level is to its edge, the root mean square miss is 1.3 meV. The series doesn't overshoot the calculated edges.

### Valleys and band edges

A valley is a minimum of a band's distance from the gap. Minima with a barrier of under 15 meV between them count as one valley, which is placed at a point of symmetry if it holds one, and its depth is that of its lowest point. These lie within 0.3 eV of their edge. Copies are those that symmetry makes, less any that are joined in that way, and more copies or bands hold more carriers at the same energy.

| Carriers | k | Depth (eV) | Copies | Bands |
| --- | --- | --- | --- | --- |
| holes | (0, 0.5, 0.5) | 0.000 | 1 | 1 |
| holes | (0, 0, 0.5) | 0.254 | 1 | 1 |
| electrons | (0.5, 0, 0.5) | 0.000 | 1 | 1 |

The highest valence band is 0.43 eV wide among the calculated points, and the lowest conduction band 0.31 eV.

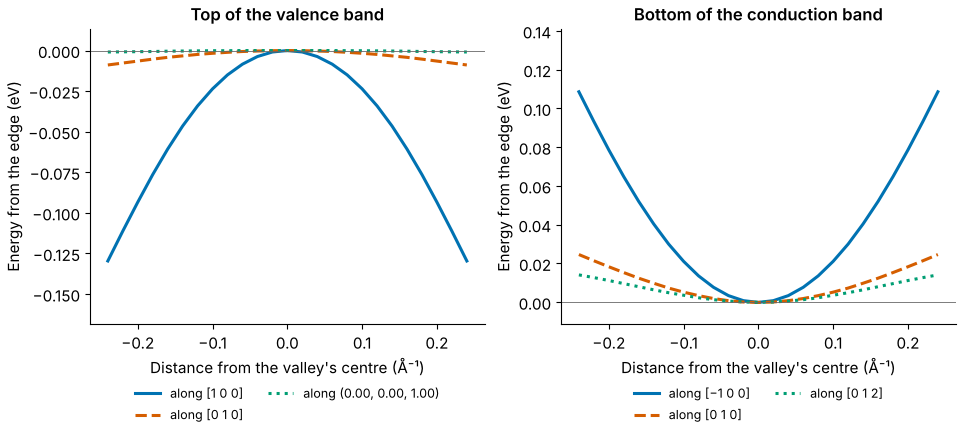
The interpolated bands of Ba2AuF7 (S2) near each edge, in r²SCAN, along the three principal axes of that side's conductivity. Thick lines are the band at the edge, and thin ones any of the next three that come into view. The two panels have their own scales.

The band at the holes' edge, in eV from that edge, through k = (0, 0.5, 0.5):

| Distance (Å⁻¹) | Along [1 0 0] | Along [0 1 0] | Along (0.00, 0.00, 1.00) |
| --- | --- | --- | --- |
| −0.24 | −0.1296 | −0.0089 | −0.0009 |
| −0.22 | −0.1112 | −0.0077 | −0.0008 |
| −0.20 | −0.0934 | −0.0065 | −0.0007 |
| −0.18 | −0.0764 | −0.0053 | −0.0006 |
| −0.16 | −0.0607 | −0.0042 | −0.0004 |
| −0.14 | −0.0465 | −0.0033 | −0.0003 |
| −0.12 | −0.0341 | −0.0024 | −0.0002 |
| −0.10 | −0.0236 | −0.0017 | −0.0001 |
| −0.08 | −0.0150 | −0.0011 | −0.0001 |
| −0.06 | −0.0084 | −0.0006 | 0.0000 |
| −0.04 | −0.0037 | −0.0003 | 0.0000 |
| −0.02 | −0.0009 | −0.0001 | 0.0000 |
| 0.00 | 0.0000 | 0.0000 | 0.0000 |
| 0.02 | −0.0009 | −0.0001 | 0.0000 |
| 0.04 | −0.0037 | −0.0003 | 0.0000 |
| 0.06 | −0.0084 | −0.0006 | 0.0000 |
| 0.08 | −0.0150 | −0.0011 | −0.0001 |
| 0.10 | −0.0236 | −0.0017 | −0.0001 |
| 0.12 | −0.0341 | −0.0024 | −0.0002 |
| 0.14 | −0.0465 | −0.0033 | −0.0003 |
| 0.16 | −0.0607 | −0.0042 | −0.0004 |
| 0.18 | −0.0764 | −0.0053 | −0.0006 |
| 0.20 | −0.0934 | −0.0065 | −0.0007 |
| 0.22 | −0.1112 | −0.0077 | −0.0008 |
| 0.24 | −0.1296 | −0.0089 | −0.0009 |

Its rise is its mean move away from the gap at ±0.04 Å⁻¹, and a parabola has m/mₑ = 3.81 eV Å² × k² over that rise. These masses are the fitted series' at this one point, and the next section's average over all the warm carriers. A rise that is smaller than the fit's miss of 1.3 meV gives only a rough one.

| Along | Rise (meV) | Mass (mₑ) |
| --- | --- | --- |
| [1 0 0] | 3.70 | 1.6 |
| [0 1 0] | 0.30 | 20 |
| (0.00, 0.00, 1.00) | 0.00 | flat |

The band at the electrons' edge, in eV from that edge, through k = (0.5, 0, 0.5):

| Distance (Å⁻¹) | Along [−1 0 0] | Along [0 1 0] | Along [0 1 2] |
| --- | --- | --- | --- |
| −0.24 | 0.1086 | 0.0246 | 0.0141 |
| −0.22 | 0.0933 | 0.0214 | 0.0127 |
| −0.20 | 0.0786 | 0.0183 | 0.0112 |
| −0.18 | 0.0648 | 0.0153 | 0.0096 |
| −0.16 | 0.0520 | 0.0124 | 0.0080 |
| −0.14 | 0.0404 | 0.0098 | 0.0064 |
| −0.12 | 0.0300 | 0.0073 | 0.0049 |
| −0.10 | 0.0211 | 0.0052 | 0.0036 |
| −0.08 | 0.0136 | 0.0034 | 0.0023 |
| −0.06 | 0.0077 | 0.0019 | 0.0013 |
| −0.04 | 0.0034 | 0.0008 | 0.0006 |
| −0.02 | 0.0008 | 0.0001 | 0.0001 |
| 0.00 | −0.0001 | −0.0001 | −0.0001 |
| 0.02 | 0.0008 | 0.0001 | 0.0001 |
| 0.04 | 0.0034 | 0.0008 | 0.0006 |
| 0.06 | 0.0077 | 0.0019 | 0.0013 |
| 0.08 | 0.0136 | 0.0034 | 0.0023 |
| 0.10 | 0.0211 | 0.0052 | 0.0036 |
| 0.12 | 0.0300 | 0.0073 | 0.0049 |
| 0.14 | 0.0404 | 0.0098 | 0.0064 |
| 0.16 | 0.0520 | 0.0124 | 0.0080 |
| 0.18 | 0.0648 | 0.0153 | 0.0096 |
| 0.20 | 0.0786 | 0.0183 | 0.0112 |
| 0.22 | 0.0933 | 0.0214 | 0.0127 |
| 0.24 | 0.1086 | 0.0246 | 0.0141 |

Its rises and masses are found in the same way. A rise that is smaller than the fit's miss gives only a rough mass.

| Along | Rise (meV) | Mass (mₑ) |
| --- | --- | --- |
| [−1 0 0] | 3.50 | 1.7 |
| [0 1 0] | 0.90 | 6.8 |
| [0 1 2] | 0.70 | 8.7 |

### Effective masses

The mass that counts for conduction averages over every valley and band that the carriers occupy. With one time τ between collisions, σ = ne²τ/m, so the calculated σ/τ and n give the tensor 1/m without any knowledge of τ.

For holes at 300 K, BoltzTraP2 returned these densities and conductivities, with σ/τ in 10¹⁶ S/(m s):

| Fermi level into the band (eV) | Holes per cm³ | xx | xy | xz | yy | yz | zz |
| --- | --- | --- | --- | --- | --- | --- | --- |
| −0.280 | 1.31×10¹⁶ | 0.0005 | 0.0000 | 0.0000 | 0.0266 | 0.0000 | 0.0000 |
| −0.260 | 2.84×10¹⁶ | 0.0011 | 0.0000 | 0.0000 | 0.0577 | 0.0000 | 0.0000 |
| −0.240 | 6.16×10¹⁶ | 0.0024 | 0.0000 | 0.0000 | 0.1252 | 0.0000 | 0.0000 |
| −0.220 | 1.33×10¹⁷ | 0.0053 | 0.0000 | 0.0000 | 0.2713 | 0.0000 | 0.0001 |
| −0.200 | 2.89×10¹⁷ | 0.0115 | 0.0000 | 0.0000 | 0.5881 | 0.0000 | 0.0001 |
| −0.180 | 6.27×10¹⁷ | 0.0248 | 0.0000 | −0.0001 | 1.2745 | 0.0000 | 0.0002 |
| −0.160 | 1.36×10¹⁸ | 0.0538 | 0.0000 | −0.0001 | 2.7610 | 0.0000 | 0.0005 |
| −0.140 | 2.94×10¹⁸ | 0.1164 | 0.0000 | −0.0003 | 5.9774 | 0.0000 | 0.0011 |
| −0.120 | 6.36×10¹⁸ | 0.2514 | 0.0000 | −0.0006 | 12.9213 | 0.0000 | 0.0024 |
| −0.100 | 1.37×10¹⁹ | 0.5405 | 0.0000 | −0.0012 | 27.8438 | 0.0000 | 0.0052 |
| −0.080 | 2.93×10¹⁹ | 1.1506 | 0.0000 | −0.0026 | 59.5976 | 0.0000 | 0.0110 |
| −0.060 | 6.18×10¹⁹ | 2.4017 | 0.0000 | −0.0054 | 125.7910 | 0.0000 | 0.0227 |

Between those rows, the 1.0×10¹⁷ holes per cm³ of a net doping of 10¹⁷ have this σ/τ, in the same unit:

```
    0.003956     0.000000    -0.000009
    0.000000     0.203252     0.000000
   -0.000009     0.000000     0.000038
```

Dividing by ne²/mₑ = 0.2818, also in that unit, gives 1/m in 1/mₑ:

```
    0.01404     0.00000    -0.00003
    0.00000     0.72128     0.00000
   -0.00003     0.00000     0.00013
```

Its principal masses are 1.4 along [−1 0 0], over 30 along [0 −1 0] and over 30 along (0.00, 0.00, 1.00). The conductivity mass of grains side by side is their harmonic mean, 4.08 mₑ. The Fermi level lies 0.227 eV from the edge, inside the gap, where one parabolic band of free electrons would hold 3.79×10¹⁵ per cm³. The density-of-states mass is therefore (1.00×10¹⁷/3.79×10¹⁵)^(2/3) = 8.87 mₑ.

With four different tenths of the k-points left out of the fit, though never the two at the edges, the conductivity mass is 4.082, 4.000, 4.049 and 4.080. Its largest change, 0.079 mₑ, is taken as the error from the sampling.

For electrons at 300 K, BoltzTraP2 returned these densities and conductivities, with σ/τ in 10¹⁶ S/(m s):

| Fermi level into the band (eV) | Electrons per cm³ | xx | xy | xz | yy | yz | zz |
| --- | --- | --- | --- | --- | --- | --- | --- |
| −0.270 | 1.19×10¹⁶ | 0.0014 | 0.0000 | −0.0001 | 0.0160 | 0.0000 | 0.0004 |
| −0.250 | 2.58×10¹⁶ | 0.0031 | 0.0000 | −0.0001 | 0.0348 | 0.0000 | 0.0009 |
| −0.230 | 5.59×10¹⁶ | 0.0067 | 0.0000 | −0.0003 | 0.0755 | 0.0000 | 0.0018 |
| −0.210 | 1.21×10¹⁷ | 0.0146 | 0.0000 | −0.0007 | 0.1636 | 0.0000 | 0.0040 |
| −0.190 | 2.63×10¹⁷ | 0.0316 | 0.0000 | −0.0015 | 0.3546 | 0.0000 | 0.0087 |
| −0.170 | 5.69×10¹⁷ | 0.0686 | 0.0000 | −0.0033 | 0.7684 | 0.0000 | 0.0188 |
| −0.150 | 1.23×10¹⁸ | 0.1484 | 0.0000 | −0.0071 | 1.6645 | 0.0000 | 0.0407 |
| −0.130 | 2.67×10¹⁸ | 0.3211 | 0.0000 | −0.0154 | 3.6033 | 0.0000 | 0.0879 |
| −0.110 | 5.77×10¹⁸ | 0.6926 | 0.0000 | −0.0331 | 7.7881 | 0.0000 | 0.1894 |
| −0.090 | 1.24×10¹⁹ | 1.4858 | 0.0000 | −0.0709 | 16.7774 | 0.0000 | 0.4054 |
| −0.070 | 2.66×10¹⁹ | 3.1502 | 0.0000 | −0.1496 | 35.8901 | 0.0000 | 0.8549 |
| −0.050 | 5.63×10¹⁹ | 6.5194 | 0.0000 | −0.3068 | 75.6762 | 0.0000 | 1.7502 |

Between those rows, the 1.0×10¹⁷ electrons per cm³ of a net doping of 10¹⁷ have this σ/τ, in the same unit:

```
    0.012042     0.000000    -0.000577
    0.000000     0.134924     0.000000
   -0.000577     0.000000     0.003301
```

Dividing by ne²/mₑ = 0.2818, also in that unit, gives 1/m in 1/mₑ:

```
    0.04273     0.00000    -0.00205
    0.00000     0.47880     0.00000
   -0.00205     0.00000     0.01171
```

Its principal masses are 2.1 along [−1 0 0], 23 along [0 −1 0] and over 30 along [0 −1 −2]. The conductivity mass of grains side by side is their harmonic mean, 5.63 mₑ. The Fermi level lies 0.215 eV from the edge, inside the gap, where one parabolic band of free electrons would hold 6.14×10¹⁵ per cm³. The density-of-states mass is therefore (1.00×10¹⁷/6.14×10¹⁵)^(2/3) = 6.43 mₑ.

With four different tenths of the k-points left out of the fit, though never the two at the edges, the conductivity mass is 5.625, 5.626, 5.627 and 5.627. Its largest change, 0.0011 mₑ, is taken as the error from the sampling. BoltzTraP2's four fits and sums, for both carriers, took 27 s on 4 CPUs (Intel Xeon).

Hotter carriers reach further from the edge, where a band is no longer a parabola and other valleys begin:

| Carriers | T (K) | Lightest | Middle | Heaviest | Conductivity mass | Density-of-states mass |
| --- | --- | --- | --- | --- | --- | --- |
| holes | 300 | 1.39 | over 30 | over 30 | 4.08 | 8.87 |
| holes | 600 | 1.44 | over 30 | over 30 | 4.22 | 6.23 |
| holes | 900 | 1.62 | over 30 | over 30 | 4.63 | 5.11 |
| electrons | 300 | 2.09 | 23.3 | over 30 | 5.63 | 6.43 |
| electrons | 600 | 2.44 | over 30 | over 30 | 6.89 | 5.62 |
| electrons | 900 | 2.90 | over 30 | over 30 | 8.34 | 4.96 |

### The undoped crystal

A band holds carriers as N = 2(m kT/2πħ²)^(3/2) levels at its edge would, with m the density-of-states mass above. Heat then excites nᵢ = √(N_c N_v) exp(−E_g/2kT) of each kind. The gap is 1.985 + 4.056 = 6.041 eV, with the correction from the dielectric-dependent hybrid of r²SCAN, and is kept at its value for atoms at rest. Hybrids differ in how much exact exchange they mix in, and so in the gap. In the calculation of this polymorph's optics, HSE06 widens it by 3.586 − 1.989 = 1.597 eV. That would multiply nᵢ at 300 K by exp((4.056 − 1.597) eV/2kT), which is about 4.5×10²⁰, and shows how uncertain nᵢ is.

| T (K) | N_c (per cm³) | N_v (per cm³) | E_g/2kT | nᵢ (per cm³) | Fermi level above the valence top (eV) |
| --- | --- | --- | --- | --- | --- |
| 300 | 4.09×10²⁰ | 6.63×10²⁰ | 116.84 | 9.37×10⁻³¹ | 3.027 |
| 600 | 9.47×10²⁰ | 1.10×10²¹ | 58.42 | 4.34×10⁻⁵ | 3.025 |
| 900 | 1.44×10²¹ | 1.51×10²¹ | 38.95 | 17900 | 3.022 |

### Limits

A mass's error bar is its largest change when a tenth of the k-points is left out of the fit. That covers the sampling alone, and not the functional or the model. Spin–orbit coupling is left out of S2, though heavy elements make up much of a band edge in the run that relaxed the cell, so that side's mass is uncertain. No Boltzmann mobility is given for holes. The holes' conductivity mass is over 3 electron masses, so they would go only about an atomic spacing between collisions, and band transport doesn't describe them. No Boltzmann mobility is given for electrons. The electrons' conductivity mass is over 3 electron masses, so they would go only about an atomic spacing between collisions, and band transport doesn't describe them. Whether the crystal can be doped is a question for its defects.

## Thermoelectric transport in Ba2AuF7 (S2)

The bands are VASP's, in r²SCAN, with a Hubbard U where the polymorph has one.

The values are those of state S2, which stands for the polymorph. The bands, and any rates of scattering, are those of the calculation of the carriers.

### From the bands alone

The Seebeck coefficient S is the mean entropy that a carrier takes with it, over its charge. It depends on how the time between collisions changes with energy, and not on its size, so with few carriers, all of one kind, the bands nearly settle it. Rigid bands are filled to each doping. Two simple models show how much it hangs on the scattering: one time for all carriers, and a rate in proportion to the density of states, as sound waves give. σ/τ is the conductivity for each second of that one time. A mean S is tr(σS)/tr σ, in which each direction counts by its conductivity, so off-diagonal terms can put it outside the three entries shown. The second model's rate can turn the sign of S, which is that model's doing and no prediction. Where heat excites about as many carriers as the doping gives, electrons and holes cancel in S, which then hangs on the gap and on the ratio of their times.

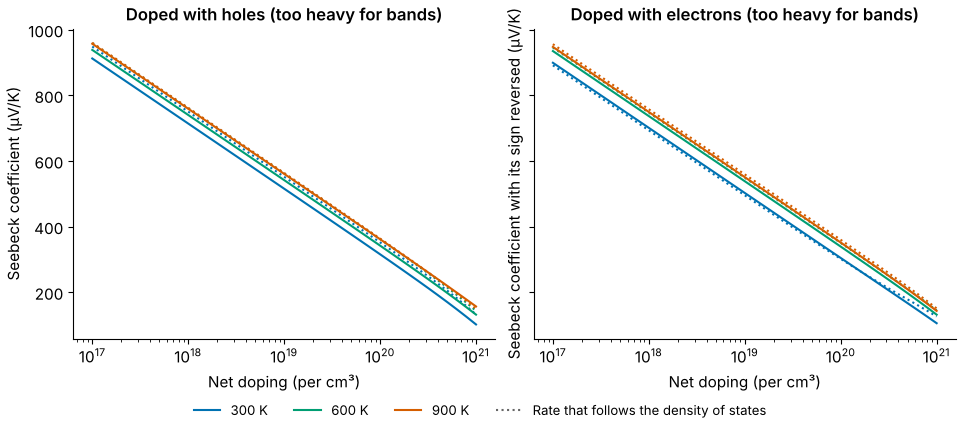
The Seebeck coefficient of Ba2AuF7 (S2) from its bands alone, for grains side by side. Solid lines give every carrier the same time between collisions, and dotted ones a rate of scattering in proportion to the density of states. Where the carriers are too heavy for bands, the values are only formal.

With holes, which are too heavy for band transport, so that these are formal values, BoltzTraP2's sums give the following, with S in μV/K:

| T (K) | Net doping per cm³ | Fermi level into the band (eV) | S xx | S yy | S zz | Mean S | Mean S in the second model | σ/τ (S/(m s)) |
| --- | --- | --- | --- | --- | --- | --- | --- | --- |
| 300 | 10¹⁷ | −0.227 | +889 | +913 | +851 | +913 | +949 | 6.91×10¹⁴ |
| 300 | 3×10¹⁷ | −0.199 | +795 | +818 | +758 | +818 | +854 | 2.07×10¹⁵ |
| 300 | 10¹⁸ | −0.168 | +692 | +715 | +654 | +714 | +751 | 6.91×10¹⁵ |
| 300 | 3×10¹⁸ | −0.139 | +598 | +620 | +560 | +620 | +656 | 2.07×10¹⁶ |
| 300 | 10¹⁹ | −0.108 | +494 | +516 | +456 | +516 | +552 | 6.91×10¹⁶ |
| 300 | 3×10¹⁹ | −0.079 | +400 | +421 | +361 | +421 | +457 | 2.07×10¹⁷ |
| 300 | 10²⁰ | −0.047 | +298 | +316 | +258 | +316 | +352 | 6.92×10¹⁷ |
| 300 | 3×10²⁰ | −0.014 | +208 | +218 | +163 | +218 | +254 | 2.08×10¹⁸ |
| 300 | 10²¹ | +0.039 | +131 | +101 | +69 | +102 | +132 | 6.96×10¹⁸ |
| 600 | 10¹⁷ | −0.481 | +1037 | +936 | +1021 | +939 | +959 | 6.68×10¹⁴ |
| 600 | 3×10¹⁷ | −0.424 | +944 | +842 | +942 | +844 | +864 | 2.00×10¹⁵ |
| 600 | 10¹⁸ | −0.362 | +841 | +738 | +860 | +740 | +761 | 6.67×10¹⁵ |
| 600 | 3×10¹⁸ | −0.305 | +746 | +643 | +779 | +646 | +666 | 2.00×10¹⁶ |
| 600 | 10¹⁹ | −0.243 | +643 | +539 | +682 | +542 | +562 | 6.67×10¹⁶ |
| 600 | 3×10¹⁹ | −0.186 | +549 | +444 | +591 | +447 | +467 | 2.00×10¹⁷ |
| 600 | 10²⁰ | −0.121 | +447 | +340 | +494 | +342 | +362 | 6.66×10¹⁷ |
| 600 | 3×10²⁰ | −0.058 | +358 | +242 | +417 | +245 | +263 | 1.99×10¹⁸ |
| 600 | 10²¹ | +0.029 | +271 | +127 | +377 | +132 | +143 | 6.44×10¹⁸ |
| 900 | 10¹⁷ | −0.746 | +1103 | +950 | +1287 | +957 | +961 | 6.08×10¹⁴ |
| 900 | 3×10¹⁷ | −0.661 | +1010 | +856 | +1218 | +863 | +866 | 1.82×10¹⁵ |
| 900 | 10¹⁸ | −0.568 | +907 | +752 | +1124 | +759 | +762 | 6.08×10¹⁵ |
| 900 | 3×10¹⁸ | −0.482 | +812 | +657 | +1033 | +665 | +667 | 1.82×10¹⁶ |
| 900 | 10¹⁹ | −0.389 | +708 | +554 | +930 | +561 | +564 | 6.08×10¹⁶ |
| 900 | 3×10¹⁹ | −0.303 | +614 | +459 | +836 | +466 | +469 | 1.82×10¹⁷ |
| 900 | 10²⁰ | −0.207 | +510 | +354 | +733 | +362 | +364 | 6.05×10¹⁷ |
| 900 | 3×10²⁰ | −0.116 | +415 | +257 | +639 | +265 | +266 | 1.79×10¹⁸ |
| 900 | 10²¹ | +0.002 | +309 | +146 | +532 | +157 | +150 | 5.69×10¹⁸ |

With four different tenths of the k-points left out of the fit, the mean S at 300 K and 10¹⁹ holes per cm³ is +515.7, +514.8, +515.2 and +515.7.

With electrons, which are too heavy for band transport, so that these are formal values, BoltzTraP2's sums give the following, with S in μV/K:

| T (K) | Net doping per cm³ | Fermi level into the band (eV) | S xx | S yy | S zz | Mean S | Mean S in the second model | σ/τ (S/(m s)) |
| --- | --- | --- | --- | --- | --- | --- | --- | --- |
| 300 | 10¹⁷ | −0.215 | −834 | −907 | −816 | −899 | −892 | 5.01×10¹⁴ |
| 300 | 3×10¹⁷ | −0.187 | −739 | −813 | −722 | −805 | −797 | 1.50×10¹⁵ |
| 300 | 10¹⁸ | −0.155 | −635 | −709 | −618 | −701 | −693 | 5.01×10¹⁵ |
| 300 | 3×10¹⁸ | −0.127 | −541 | −614 | −523 | −606 | −599 | 1.50×10¹⁶ |
| 300 | 10¹⁹ | −0.096 | −437 | −511 | −419 | −503 | −496 | 5.00×10¹⁶ |
| 300 | 3×10¹⁹ | −0.067 | −342 | −416 | −325 | −408 | −402 | 1.50×10¹⁷ |
| 300 | 10²⁰ | −0.034 | −236 | −312 | −220 | −305 | −302 | 4.94×10¹⁷ |
| 300 | 3×10²⁰ | −0.001 | −136 | −217 | −124 | −210 | −216 | 1.44×10¹⁸ |
| 300 | 10²¹ | +0.048 | −13 | −111 | −14 | −106 | −126 | 4.40×10¹⁸ |
| 600 | 10¹⁷ | −0.473 | −864 | −940 | −862 | −935 | −946 | 4.09×10¹⁴ |
| 600 | 3×10¹⁷ | −0.417 | −770 | −845 | −768 | −841 | −851 | 1.23×10¹⁵ |
| 600 | 10¹⁸ | −0.354 | −666 | −741 | −664 | −737 | −747 | 4.09×10¹⁵ |
| 600 | 3×10¹⁸ | −0.297 | −571 | −647 | −569 | −642 | −653 | 1.23×10¹⁶ |
| 600 | 10¹⁹ | −0.235 | −467 | −543 | −466 | −538 | −549 | 4.09×10¹⁶ |
| 600 | 3×10¹⁹ | −0.178 | −372 | −448 | −371 | −444 | −454 | 1.22×10¹⁷ |
| 600 | 10²⁰ | −0.114 | −267 | −343 | −266 | −339 | −350 | 4.05×10¹⁷ |
| 600 | 3×10²⁰ | −0.052 | −168 | −247 | −168 | −243 | −255 | 1.19×10¹⁸ |
| 600 | 10²¹ | +0.029 | −46 | −135 | −55 | −132 | −145 | 3.65×10¹⁸ |
| 900 | 10¹⁷ | −0.743 | −885 | −951 | −887 | −948 | −956 | 3.38×10¹⁴ |
| 900 | 3×10¹⁷ | −0.657 | −790 | −856 | −793 | −853 | −862 | 1.01×10¹⁵ |
| 900 | 10¹⁸ | −0.564 | −686 | −752 | −689 | −749 | −758 | 3.38×10¹⁵ |
| 900 | 3×10¹⁸ | −0.479 | −592 | −657 | −594 | −655 | −663 | 1.01×10¹⁶ |
| 900 | 10¹⁹ | −0.385 | −488 | −554 | −490 | −551 | −559 | 3.37×10¹⁶ |
| 900 | 3×10¹⁹ | −0.299 | −393 | −459 | −395 | −456 | −464 | 1.01×10¹⁷ |
| 900 | 10²⁰ | −0.204 | −288 | −354 | −291 | −352 | −360 | 3.34×10¹⁷ |
| 900 | 3×10²⁰ | −0.114 | −190 | −257 | −194 | −255 | −263 | 9.79×10¹⁷ |
| 900 | 10²¹ | 0.000 | −74 | −145 | −81 | −143 | −151 | 2.98×10¹⁸ |

With four different tenths of the k-points left out of the fit, the mean S at 300 K and 10¹⁹ electrons per cm³ is −502.7, −502.7, −502.8 and −502.7.

### Limits

The error bar on a Seebeck coefficient from the bands alone is its largest change when a tenth of the k-points is left out of the fit. That covers the sampling alone, and not the functional or the model. Spin–orbit coupling is left out of S2, though heavy elements make up much of a band edge in the run that relaxed the cell, so that side's mass is uncertain. No power factor is given for holes. The holes' conductivity mass is over 3 electron masses, so they would go only about an atomic spacing between collisions, and band transport doesn't describe them. No power factor is given for electrons. The electrons' conductivity mass is over 3 electron masses, so they would go only about an atomic spacing between collisions, and band transport doesn't describe them. The holes are so heavy that they may hop, and the Seebeck coefficient of a band then doesn't apply. The electrons are so heavy that they may hop, and the Seebeck coefficient of a band then doesn't apply. The bands are taken as rigid, and as they are at 0 K. Whether the crystal can be doped so far, or survives these temperatures, isn't decided here.
